# Simulated properties of Fe5Pd4O2F14, polymorph S4

The nominal charges in Fe5Pd4O2F14 are Fe +2, Pd +2, O -2 and F -1. A structure search gave the polymorphs and their orderings their names. “The learned potential” is the interatomic potential of that search. Our DFT code, like VASP, is a plane-wave DFT code. These logs supplement a report on the compound, whose other calculations supply the inputs that aren't derived here.

S4, an ordered state, as relaxed in r²SCAN+rVV10 with no U, in fractional coordinates:
P-1; a 5.335, b 5.335, c 27.980, α 85.4, β 85.3, γ 63.9
Fe 2i 0.231 0.259 0.854
Fe 2i 0.269 0.230 0.355
Fe 2i 0.877 0.866 0.926
Fe 1h 0.500 0.500 0.500
Fe 2i 0.870 0.878 0.426
Fe 1e 0.500 0.500 0.000
Pd 2i 0.057 0.449 0.250
Pd 2i 0.444 0.051 0.750
Pd 2i 0.057 0.949 0.250
Pd 2i 0.441 0.554 0.750
O 2i 0.893 0.786 0.205
O 2i 0.782 0.886 0.705
F 2i 0.799 0.419 0.044
F 2i 0.420 0.794 0.545
F 2i 0.820 0.223 0.534
F 2i 0.993 0.131 0.388
F 2i 0.619 0.755 0.963
F 2i 0.864 0.018 0.112
F 2i 0.416 0.070 0.621
F 2i 0.111 0.579 0.384
F 2i 0.773 0.182 0.965
F 2i 0.417 0.899 0.118
F 2i 0.515 0.391 0.321
F 2i 0.934 0.572 0.880
F 2i 0.752 0.625 0.463
F 2i 0.388 0.509 0.820
Fe has 5 or 6 O/F at 1.87–2.00 Å; Pd has 2 O/F at 1.98–2.04 Å.
By those neighbours, the Fe polyhedra share corners with one another and form sheets; the Pd polyhedra share corners with one another and form isolated groups and sheets. All the bonds between cations and anions together form a three-dimensional network.

A calculation below may use another cell or other axes, or relax the structure again.

## Magnetism of Fe5Pd4O2F14, polymorph S4

These runs look for the magnetic ground state. They fix a Hubbard U, try several fillings of the open shells, and go on to compare spin orders where there are any to compare.

Starting structure, polymorph S4, as r²SCAN+rVV10 relaxed it
atoms  volume (Å³ an atom)
50     14.241

Our DFT code, linear response in r²SCAN+U, polymorph S4, in a first state, with U in = Fe 4.0 eV, Pd 4.0 eV, cell repeated 1×1×1
Crystal: 50 atoms, lattice volume = 712.037 Å³
Fe (atom 32 and its equivalents): n₀ = 5.6723, χ₀ = -0.3084 eV⁻¹, χ = -0.1182 eV⁻¹, U = 5.200 eV
Fe (atom 34 and its equivalents): n₀ = 5.6700, χ₀ = -0.3239 eV⁻¹, χ = -0.1187 eV⁻¹, U = 5.284 eV
Fe (atom 36 and its equivalents): n₀ = 5.5428, χ₀ = -0.2834 eV⁻¹, χ = -0.1132 eV⁻¹, U = 5.303 eV
Fe (atom 37 and its equivalents): n₀ = 5.6306, χ₀ = -1.0149 eV⁻¹, χ = -0.1212 eV⁻¹, U = 7.263 eV
Fe (atom 38 and its equivalents): n₀ = 5.5374, χ₀ = -0.2614 eV⁻¹, χ = -0.1097 eV⁻¹, U = 5.261 eV
Fe (atom 40 and its equivalents): n₀ = 5.6176, χ₀ = -0.7990 eV⁻¹, χ = -0.1214 eV⁻¹, U = 7.009 eV
Pd (atom 42 and its equivalents): n₀ = 9.2318, χ₀ = -0.2737 eV⁻¹, χ = -0.1118 eV⁻¹, U = 5.230 eV
Pd (atom 43 and its equivalents): n₀ = 9.2392, χ₀ = -0.2084 eV⁻¹, χ = -0.1096 eV⁻¹, U = 4.369 eV
(the other sites' lines are left out, though they count in each element's mean)

Our DFT code, linear response in r²SCAN+U, polymorph S4, in the lowest state of an earlier search, with U in = Fe 5.64 eV, Pd 4.52 eV, cell repeated 1×1×1
Crystal: 50 atoms, lattice volume = 712.037 Å³
Fe (atom 32 and its equivalents): n₀ = 5.5798, χ₀ = -0.1890 eV⁻¹, χ = -0.1009 eV⁻¹, U = 4.590 eV
Fe (atom 34 and its equivalents): n₀ = 5.5800, χ₀ = -0.1899 eV⁻¹, χ = -0.1010 eV⁻¹, U = 4.607 eV
Fe (atom 36 and its equivalents): n₀ = 5.4757, χ₀ = -0.1511 eV⁻¹, χ = -0.0907 eV⁻¹, U = 4.411 eV
Fe (atom 37 and its equivalents): n₀ = 5.6424, χ₀ = -1.2321 eV⁻¹, χ = -0.0997 eV⁻¹, U = 9.241 eV
Fe (atom 38 and its equivalents): n₀ = 5.4790, χ₀ = -0.1621 eV⁻¹, χ = -0.0929 eV⁻¹, U = 4.619 eV
Fe (atom 40 and its equivalents): n₀ = 5.6433, χ₀ = -1.2207 eV⁻¹, χ = -0.0972 eV⁻¹, U = 9.473 eV
Pd (atom 42 and its equivalents): n₀ = 9.2264, χ₀ = -0.1886 eV⁻¹, χ = -0.1087 eV⁻¹, U = 3.807 eV
Pd (atom 43 and its equivalents): n₀ = 9.2300, χ₀ = -0.1889 eV⁻¹, χ = -0.1086 eV⁻¹, U = 3.823 eV
(the other sites' lines are left out, though they count in each element's mean)

Our DFT code, linear response in r²SCAN+U, polymorph S4, in the lowest state of an earlier search, with U in = Fe 5.52 eV, Pd 3.74 eV, cell repeated 1×1×1
Crystal: 50 atoms, lattice volume = 712.037 Å³
Fe (atom 32 and its equivalents): n₀ = 5.5863, χ₀ = -0.1981 eV⁻¹, χ = -0.1033 eV⁻¹, U = 4.606 eV
Fe (atom 34 and its equivalents): n₀ = 5.5858, χ₀ = -0.1974 eV⁻¹, χ = -0.1031 eV⁻¹, U = 4.607 eV
Fe (atom 36 and its equivalents): n₀ = 5.4845, χ₀ = -0.1699 eV⁻¹, χ = -0.0959 eV⁻¹, U = 4.549 eV
Fe (atom 37 and its equivalents): n₀ = 5.6581, χ₀ = -1.4491 eV⁻¹, χ = -0.1113 eV⁻¹, U = 8.298 eV
Fe (atom 38 and its equivalents): n₀ = 5.4846, χ₀ = -0.1686 eV⁻¹, χ = -0.0957 eV⁻¹, U = 4.535 eV
Fe (atom 40 and its equivalents): n₀ = 5.6529, χ₀ = -0.9412 eV⁻¹, χ = -0.1115 eV⁻¹, U = 7.911 eV
Pd (atom 42 and its equivalents): n₀ = 9.2186, χ₀ = -0.1988 eV⁻¹, χ = -0.1107 eV⁻¹, U = 4.003 eV
Pd (atom 43 and its equivalents): n₀ = 9.2209, χ₀ = -0.1989 eV⁻¹, χ = -0.1107 eV⁻¹, U = 4.011 eV
(the other sites' lines are left out, though they count in each element's mean)

Our DFT code, linear response in r²SCAN+U, polymorph S4, in the lowest state of the search below, with U in = Fe 5.28 eV, Pd 4.6 eV, cell repeated 1×1×1
Crystal: 50 atoms, lattice volume = 712.037 Å³
Fe (atom 32 and its equivalents): n₀ = 5.5925, χ₀ = -0.1955 eV⁻¹, χ = -0.1023 eV⁻¹, U = 4.626 eV
Fe (atom 34 and its equivalents): n₀ = 5.5919, χ₀ = -0.1948 eV⁻¹, χ = -0.1022 eV⁻¹, U = 4.626 eV
Fe (atom 36 and its equivalents): n₀ = 5.4888, χ₀ = -0.1691 eV⁻¹, χ = -0.0944 eV⁻¹, U = 4.686 eV
Fe (atom 37 and its equivalents): n₀ = 5.6505, χ₀ = -1.3917 eV⁻¹, χ = -0.0998 eV⁻¹, U = 9.323 eV
Fe (atom 38 and its equivalents): n₀ = 5.4886, χ₀ = -0.1645 eV⁻¹, χ = -0.0936 eV⁻¹, U = 4.607 eV
Fe (atom 40 and its equivalents): n₀ = 5.6443, χ₀ = -1.3737 eV⁻¹, χ = -0.1007 eV⁻¹, U = 9.218 eV
Pd (atom 42 and its equivalents): n₀ = 9.2265, χ₀ = -0.1881 eV⁻¹, χ = -0.1086 eV⁻¹, U = 3.805 eV
Pd (atom 43 and its equivalents): n₀ = 9.2302, χ₀ = -0.1884 eV⁻¹, χ = -0.1085 eV⁻¹, U = 3.820 eV
(the other sites' lines are left out, though they count in each element's mean)



Occupation-matrix control in r²SCAN+U, polymorph S4, Fe with 6 electrons: 6 of 9 starts converged (the shell has 5 high-spin fillings), and the lowest 6 are listed. Heights are counted from the state that the search began with, which lies below them all
start                         above lowest (eV an ion)  gap (eV)  moments (μB)
↑ z2 xz yz x2-y2 xy, ↓ z2     0.0171                    0.00      O |m| 0.12 to 0.14 F |m| 0.06 to 0.14 Fe |m| 3.98 to 4.18 Pd |m| 0.03 to 0.40
↑ z2 xz yz x2-y2 xy, ↓ xz     0.0206                    0.00      O |m| 0.13 to 0.14 F |m| 0.07 to 0.14 Fe |m| 4.01 to 4.17 Pd |m| 0.19 to 0.33
↑ z2 xz yz x2-y2 xy, ↓ x2-y2  0.0206                    0.00      O |m| 0.14 to 0.14 F |m| 0.07 to 0.14 Fe |m| 4.01 to 4.17 Pd |m| 0.19 to 0.33
↑ z2 xz yz x2-y2 xy, ↓ yz     0.2007                    0.00      O |m| 0.09 to 0.14 F |m| 0.05 to 0.14 Fe |m| 1.45 to 4.19 Pd |m| 0.01 to 0.33
↑ z2 xz yz x2-y2 xy, ↓ xy     0.4001                    0.00      O |m| 0.10 to 0.13 F |m| 0.00 to 0.14 Fe |m| 0.93 to 4.17 Pd |m| 0.07 to 0.36
↑ xz yz x2-y2 xy, ↓ yz xy     0.8484                    0.00      O |m| 0.09 to 0.13 F |m| 0.03 to 0.12 Fe |m| 0.30 to 4.17 Pd |m| 0.02 to 0.28

Occupation-matrix control in r²SCAN+U, polymorph S4, Pd with 8 electrons on four of the cell's eight Pd ions, over which the whole cell's energy is shared, while the others start as they last ended: 12 of 12 starts converged (the shell has 10 high-spin fillings), and the lowest 10 are listed. Heights are counted from the state that the search began with, which lies below them all
start                               above lowest (eV an ion)  gap (eV)  moments (μB)
↑ z2 xz yz x2-y2 xy, ↓ xz yz xy     0.0324                    0.00      O |m| 0.12 to 0.12 F |m| 0.06 to 0.14 Fe |m| 3.98 to 4.17 Pd |m| 0.05 to 0.41
↑ z2 xz yz x2-y2 xy, ↓ z2 xz yz     0.0526                    0.00      O |m| 0.14 to 0.14 F |m| 0.07 to 0.14 Fe |m| 4.01 to 4.17 Pd |m| 0.19 to 0.33
↑ z2 xz yz x2-y2 xy, ↓ z2 yz x2-y2  0.0531                    0.00      O |m| 0.14 to 0.14 F |m| 0.07 to 0.14 Fe |m| 4.01 to 4.17 Pd |m| 0.19 to 0.33
↑ z2 xz yz x2-y2 xy, ↓ z2 yz xy     0.0531                    0.00      O |m| 0.14 to 0.14 F |m| 0.07 to 0.14 Fe |m| 4.01 to 4.17 Pd |m| 0.19 to 0.33
↑ z2 xz yz x2-y2 xy, ↓ z2 xz x2-y2  0.0531                    0.00      O |m| 0.14 to 0.14 F |m| 0.07 to 0.14 Fe |m| 4.01 to 4.17 Pd |m| 0.19 to 0.33
↑ z2 xz yz x2-y2 xy, ↓ z2 xz xy     0.0531                    0.00      O |m| 0.14 to 0.14 F |m| 0.07 to 0.14 Fe |m| 4.01 to 4.17 Pd |m| 0.19 to 0.33
↑ z2 xz yz x2-y2 xy, ↓ z2 x2-y2 xy  0.0532                    0.00      O |m| 0.14 to 0.14 F |m| 0.07 to 0.14 Fe |m| 4.01 to 4.17 Pd |m| 0.19 to 0.33
↑ xz yz x2-y2 xy, ↓ xz yz x2-y2 xy  0.0533                    0.00      O |m| 0.14 to 0.14 F |m| 0.07 to 0.14 Fe |m| 4.01 to 4.17 Pd |m| 0.19 to 0.33
↑ z2 yz x2-y2 xy, ↓ z2 yz x2-y2 xy  0.0533                    0.00      O |m| 0.14 to 0.14 F |m| 0.07 to 0.14 Fe |m| 4.01 to 4.17 Pd |m| 0.19 to 0.33
↑ z2 xz yz x2-y2 xy, ↓ xz yz x2-y2  0.0539                    0.00      O |m| 0.13 to 0.13 F |m| 0.07 to 0.14 Fe |m| 4.00 to 4.17 Pd |m| 0.21 to 0.30

Occupation-matrix control in r²SCAN+U, polymorph S4, Pd with 9 electrons on four of the cell's eight Pd ions, over which the whole cell's energy is shared, while the others start as they last ended: 4 of 5 starts converged (the shell has 5 high-spin fillings), and the lowest 4 are listed. Heights are counted from the state that the search began with, which lies below them all
start                                  above lowest (eV an ion)  gap (eV)  moments (μB)
↑ z2 xz yz x2-y2 xy, ↓ xz yz x2-y2 xy  0.0550                    0.00      O |m| 0.14 to 0.14 F |m| 0.07 to 0.14 Fe |m| 4.01 to 4.18 Pd |m| 0.19 to 0.33
↑ z2 xz yz x2-y2 xy, ↓ z2 xz yz xy     0.0602                    0.00      O |m| 0.13 to 0.14 F |m| 0.06 to 0.14 Fe |m| 4.01 to 4.17 Pd |m| 0.02 to 0.33
↑ z2 xz yz x2-y2 xy, ↓ z2 xz x2-y2 xy  0.4815                    0.00      O |m| 0.11 to 0.13 F |m| 0.05 to 0.14 Fe |m| 0.32 to 4.17 Pd |m| 0.03 to 0.26
↑ z2 xz yz x2-y2 xy, ↓ z2 yz x2-y2 xy  0.9163                    0.00      O |m| 0.10 to 0.14 F |m| 0.00 to 0.14 Fe |m| 1.47 to 4.19 Pd |m| 0.01 to 0.42

U-ramping in r²SCAN+U, polymorph S4
share of U  E (eV)         gap (eV)
0           -125695.66275  0.0
0.1         -125691.43642  0.0
0.2         -125688.40229  0.0
0.4         -125682.58802  0.0
0.6         -125677.07769  0.0
0.8         -125671.83105  0.0
1           -125666.84419  0.0

The routes to the ground state at that U, polymorph S4. Each is named for its start, which the run is free to leave. The fillings tried have the nominal charge's count of electrons, or one within an electron of it. Where none of them beat the state that the search began with, an element's lowest filling is that state's
route                          E (eV)         gap (eV)  moments (μB)
lowest of all                  -125670.82973  0.0       O +0.11,+0.11,-0.12,-0.12 Fe |m| 3.95 to 4.15 Pd -0.22,-0.22,-0.22,-0.22,+0.21,+0.32,+0.21,+0.32
each element's lowest filling  -125670.14909  0.0       O +0.14,+0.14,+0.14,+0.14 F |m| 0.07 to 0.14 Fe |m| 4.01 to 4.17 Pd -0.20,-0.19,-0.19,-0.20,+0.22,+0.33,+0.22,+0.33
Our code's search              -125670.82973  0.0       O +0.11,+0.11,-0.12,-0.12 Fe |m| 3.95 to 4.15 Pd -0.22,-0.22,-0.22,-0.22,+0.21,+0.32,+0.21,+0.32
U-ramping                      -125666.84419  0.0       O +0.11,+0.11,+0.11,+0.11 F |m| 0.05 to 0.14 Fe |m| 0.33 to 4.16 Pd -0.11,-0.10,-0.10,-0.11,-0.06,+0.22,-0.06,+0.22

Unlike fillings after relaxation of the cell and atoms in r²SCAN+U+D4, polymorph S4. The spin orders are calculated on filling 1
state                      atoms  volume (Å³ an atom)  space group  E (eV)         gap (eV)  moments (μB)
filling 1                  50     14.324               Cc           -125674.60927  0.0       O +0.15,+0.14,+0.15,+0.14 F |m| 0.12 to 0.13 Fe |m| 4.02 to 4.20 Pd -0.39,-0.39,-0.03,-0.03,+0.16,+0.72,+0.16,+0.72
filling 2                  50     13.402               P1           -125666.24857  0.0       O +0.12,+0.13,+0.13,+0.13 F |m| 0.00 to 0.13 Fe |m| 0.01 to 4.12 Pd -0.37,-0.37,-0.37,-0.37,+0.00,+0.41,+0.01,+0.41
filling 3 (stopped short)  50     14.565               P1           -125672.15578  0.0       O +0.14,+0.13,+0.12,+0.08 F |m| 0.04 to 0.14 Fe |m| 1.57 to 4.18 Pd +0.05,-0.12,-0.12,-0.28,-0.31,+0.45,-0.29,+0.32

The same in HSE06+D4, polymorph S4
state      E (eV)         gap (eV)  moments (μB)
filling 1  -125504.71001  0.0       O +0.15,+0.15,+0.15,+0.15 F |m| 0.15 to 0.16 Fe |m| 3.96 to 4.16 Pd -0.16,-0.16,-0.01,-0.01,+0.12,+0.60,+0.12,+0.60
filling 2  -125497.10852  0.0       O +0.10,+0.10,+0.09,+0.11 F |m| 0.00 to 0.16 Fe |m| 0.03 to 4.08 Pd -0.03,-0.19,-0.02,-0.18,+0.00,+0.05,+0.02,+0.01

The primitive cell to which the supercells and wavevectors below refer, and its spins, polymorph S4
a =   5.4255   0.0967   0.0033  (Å; length 5.426)
b =   2.4724   4.8305   0.0089  (Å; length 5.426)
c =   2.3712   1.4411  27.5818  (Å; length 27.721)
element  fractional position   moment (μB)
Fe       0.2149 0.2621 0.8550  +4.02
Fe       0.7634 0.7617 0.1445  +4.02
Fe       0.2623 0.2147 0.3550  +4.02
Fe       0.7614 0.7638 0.6445  +4.02
Fe       0.8529 0.8752 0.9260  +4.18
Fe       0.5132 0.4892 0.4998  +4.20
Fe       0.8753 0.8529 0.4260  +4.18
Fe       0.1245 0.1517 0.0736  +4.18
Fe       0.4890 0.5133 0.9998  +4.20
Fe       0.1515 0.1249 0.5736  +4.18
Pd       0.9455 0.5519 0.2515  -0.39
Pd       0.5519 0.9458 0.7515  -0.39
Pd       0.5494 0.4483 0.7496  +0.72
Pd       0.4480 0.5496 0.2496  +0.72
smaller moments, which no order below turns over: Pd +0.16, Pd +0.16
The search's lowest state has them antiparallel. They are parallel in all that follows, which therefore isn't the ground state.

The order that is called the lowest from here on, polymorph S4
uuuududduddddd in 100/010/001

Orders of polymorph S4 that are left out of that ranking and of the fit
supercell    spins                         above parallel (meV a primitive cell)  why
100/011/002  dududdduduuuduududddddddduud  -874.165                               A shell's filling changed, in it or in its cell's parallel start.
101/011/002  duduududddduddudddddduududuu  -688.451                               A shell's filling changed, in it or in its cell's parallel start.

The lowest order after its own relaxation in r²SCAN+U+D4, polymorph S4
state         atoms  volume (Å³ an atom)  space group  E (eV)        gap (eV)  moments (μB)
lowest order  50     14.631               Cc           -125675.7182  0.387     Fe |m| 3.95 to 4.16 Pd -0.47,-0.47,-0.46,-0.46,-0.62,-0.72,-0.62,-0.72



Our DFT code, the lowest of the runs with spin–orbit coupling, polymorph S4. Fully relativistic potentials give this energy a zero of its own
Magnetization: |M| = 4.0597 μB,  M = (+0.0022, +4.0597, -0.0048) μB
E sigma→0 (E₀):  -125600.454341 eV
--- Hubbard shell moments (per corrected site; Tr N in electrons; μ in μ_B) ---
  shell 0 (Fe): Tr N=5.6187  μ_S=(-0.0000, +4.3058, -0.0000)  μ_L=(-0.0010, +0.0119, -0.0014)  μ=(-0.0011, +4.3177, -0.0014)
  shell 1 (Fe): Tr N=5.6185  μ_S=(-0.0000, +4.3059, -0.0000)  μ_L=(-0.0010, +0.0120, -0.0013)  μ=(-0.0011, +4.3179, -0.0014)
  shell 2 (Fe): Tr N=5.6188  μ_S=(+0.0000, +4.3056, +0.0002)  μ_L=(-0.0009, +0.0118, +0.0000)  μ=(-0.0009, +4.3174, +0.0002)
  shell 3 (Fe): Tr N=5.6184  μ_S=(+0.0000, +4.3060, +0.0002)  μ_L=(-0.0009, +0.0119, -0.0000)  μ=(-0.0009, +4.3179, +0.0002)
  shell 4 (Fe): Tr N=5.4971  μ_S=(-0.0000, -4.4199, +0.0001)  μ_L=(+0.0002, -0.0071, +0.0001)  μ=(+0.0002, -4.4270, +0.0002)
  (the other shells' lines are left out)

Our DFT code, high-frequency dielectric response in HSE06, polymorph S4
The run gave no tensor, so it sets no share of exact exchange, and the final method is HSE06+D4.

On the structure relaxed in HSE06+D4, polymorph S4 (50 atoms, P1, 13.675 Å³ an atom). The gaps are between the points of a coarse k-mesh, and so are upper limits
method and order          E (eV)         gap (eV)  net moment (μB)  moments (μB)
HSE06+D4, lowest order    -125505.93369  0.0       8.88             O +0.13,+0.13,+0.14,+0.14 Fe |m| 3.85 to 4.06 Pd -0.02,-0.03,-0.02,-0.03,-0.21,+0.06,-0.21,+0.05
HSE06+D4, parallel spins  -125504.98056  0.0       48.44            O +0.13,+0.13,+0.14,+0.14 F |m| 0.07 to 0.16 Fe |m| 3.87 to 4.10 Pd -0.01,-0.01,-0.01,-0.01,-0.20,+0.05,-0.20,+0.05
runs in which some moments turned over or changed size, to under a third, and which so ended in another state than they started in: that relaxation
the run started with parallel spins ended with some of them reversed

The lowest order's own cell after that relaxation, and its moments over 0.3 μB, polymorph S4. Some moments turned over or were lost in that relaxation, so this is no longer the lowest order
a =   5.3676   0.1199   0.0595  (Å; length 5.369)
b =   2.4677   4.7785   0.0658  (Å; length 5.378)
c =   2.6381   1.6159  27.0112  (Å; length 27.188)
element  fractional position   moment (μB)
Fe       0.2272 0.2569 0.8527  +3.90
Fe       0.7746 0.7437 0.1470  +3.90
Fe       0.2544 0.2234 0.3561  +3.86
Fe       0.7453 0.7786 0.6437  +3.86
Fe       0.8696 0.8657 0.9274  -4.06
Fe       0.4993 0.5008 0.5005  +4.08
Fe       0.8648 0.8630 0.4267  -0.86
Fe       0.1322 0.1349 0.0723  -4.06
Fe       0.5009 0.5003 0.9999  +0.99
Fe       0.1346 0.1386 0.5737  -0.86

Our DFT code, HSE06+D4, polymorph S4: the lowest order once more, with slower mixing and whole bands filled, since none of the final hybrid runs ended in it. It is on the structure that r²SCAN+U+D4 relaxed, at 500 eV and on a 3×3×1 k-mesh
Crystal: 50 atoms, lattice volume = 731.532 Å³
Magnetization: 4.0000 μB (264.0000 up, 260.0000 down)
Absolute magnetization: 51.1487 μB (∫|ρ↑−ρ↓|, with the PAW one-centre terms)
E sigma→0 (E₀):  -125505.085955 eV
gap on that mesh (eV): 0.000
element  moment in r²SCAN+U (μB)  in HSE06 (μB)
Fe       +3.95                    +3.89
Fe       +3.95                    +3.89
Fe       +3.95                    +3.89
Fe       +3.95                    +3.89
Fe       -4.14                    -4.10
Fe       +4.16                    +4.12
Fe       -4.14                    -4.10
Fe       -4.14                    -4.10
Fe       +4.16                    +4.12
Fe       -4.14                    -4.10
Pd       -0.47                    -0.44
Pd       -0.47                    -0.44
Pd       -0.46                    -0.44
Pd       -0.46                    -0.44
Pd       -0.62                    -0.56
Pd       -0.72                    -0.75
Pd       -0.62                    -0.56
Pd       -0.72                    -0.75

### Limits

An order is the lowest only among the collinear ones that were tried, and on the one state of the open shells that they started from. Any temperature is for classical spins with fitted couplings. For an open f shell that isn't half filled, those leave out the shell's large anisotropy, and the temperature is no prediction.

## Thermal expansion and heat capacity of polymorph S4

The phonons here are calculated in the learned interatomic potential that was used for the structure search.

A harmonic crystal doesn't expand. A real one does because its frequencies change with strain, so that straining it can lower the phonons' free energy at the cost of some elastic energy. Two routes are taken. The first expands to first order about the static structure, which gives every direction. The second finds the least of the free energy over several volumes, which also gives the bulk modulus against temperature, but it keeps the static shape of the cell at each volume. Neither includes the change of frequency that the phonons' own amplitudes bring.

### Polymorph S4

The structure (P-1, 50 atoms) was taken from DFT and relaxed again in the learned potential, since phonons need a structure at rest in the forces that are used. Its volume went from 14.241 to 14.205 Å³ per atom, a change of −0.3%, and the furthest that an atom moved within the cell was 0.841 Å. The conventional cell is then a = 5.390, b = 5.390 and c = 27.746 Å, with α = 84.4°, β = 84.4° and γ = 62.5°.

The force constants come from moving each of the 50 atoms of the primitive cell by ±0.02 Å along three axes, in a supercell of 2850 atoms whose shortest repeat is 36.0 Å. On a mesh of 12×12×2 wave vectors, which avoids Γ, the frequencies reach 19.93 THz and average 8.51 THz. The lowest is 0.29 THz, so none is imaginary.

The mesh's modes are spread as follows, per atom of the crystal. Each mode is divided among the elements by their shares of its kinetic energy.

| Frequency (THz) | All | O | F | Fe | Pd |
| --- | --- | --- | --- | --- | --- |
| 0.00 to 0.66 | 0.0032 | 0.0001 | 0.0008 | 0.0008 | 0.0014 |
| 0.66 to 1.33 | 0.0260 | 0.0010 | 0.0066 | 0.0056 | 0.0128 |
| 1.33 to 1.99 | 0.0907 | 0.0032 | 0.0327 | 0.0217 | 0.0332 |
| 1.99 to 2.66 | 0.1396 | 0.0032 | 0.0679 | 0.0308 | 0.0376 |
| 2.66 to 3.32 | 0.1740 | 0.0019 | 0.0947 | 0.0296 | 0.0479 |
| 3.32 to 3.99 | 0.2179 | 0.0030 | 0.1025 | 0.0265 | 0.0859 |
| 3.99 to 4.65 | 0.1633 | 0.0023 | 0.0951 | 0.0235 | 0.0425 |
| 4.65 to 5.32 | 0.1818 | 0.0018 | 0.1097 | 0.0274 | 0.0429 |
| 5.32 to 5.98 | 0.1936 | 0.0017 | 0.1222 | 0.0388 | 0.0309 |
| 5.98 to 6.64 | 0.2097 | 0.0018 | 0.1325 | 0.0420 | 0.0333 |
| 6.64 to 7.31 | 0.1806 | 0.0015 | 0.1112 | 0.0292 | 0.0387 |
| 7.31 to 7.97 | 0.1306 | 0.0011 | 0.0819 | 0.0223 | 0.0252 |
| 7.97 to 8.64 | 0.1146 | 0.0010 | 0.0749 | 0.0257 | 0.0129 |
| 8.64 to 9.30 | 0.0750 | 0.0006 | 0.0417 | 0.0280 | 0.0046 |
| 9.30 to 9.97 | 0.0449 | 0.0004 | 0.0217 | 0.0216 | 0.0011 |
| 9.97 to 10.63 | 0.0851 | 0.0006 | 0.0380 | 0.0454 | 0.0011 |
| 10.63 to 11.30 | 0.0739 | 0.0004 | 0.0272 | 0.0454 | 0.0010 |
| 11.30 to 11.96 | 0.0736 | 0.0004 | 0.0212 | 0.0514 | 0.0006 |
| 11.96 to 12.62 | 0.0219 | 0.0001 | 0.0058 | 0.0160 | 0.0001 |
| 12.62 to 13.29 | 0.0519 | 0.0016 | 0.0470 | 0.0031 | 0.0002 |
| 13.29 to 13.95 | 0.1067 | 0.0428 | 0.0545 | 0.0081 | 0.0013 |
| 13.95 to 14.62 | 0.1153 | 0.0333 | 0.0684 | 0.0098 | 0.0037 |
| 14.62 to 15.28 | 0.1396 | 0.0507 | 0.0659 | 0.0087 | 0.0143 |
| 15.28 to 15.95 | 0.1476 | 0.0140 | 0.1120 | 0.0173 | 0.0043 |
| 15.95 to 16.61 | 0.0389 | 0.0019 | 0.0319 | 0.0045 | 0.0006 |
| 17.28 to 17.94 | 0.0221 | 0.0005 | 0.0186 | 0.0030 | 0.0000 |
| 17.94 to 18.61 | 0.0481 | 0.0012 | 0.0419 | 0.0049 | 0.0000 |
| 18.61 to 19.27 | 0.0871 | 0.0313 | 0.0487 | 0.0066 | 0.0005 |
| 19.27 to 19.93 | 0.0428 | 0.0366 | 0.0028 | 0.0020 | 0.0014 |

#### Heat capacity and entropy

With x = hν/kT, a mode adds k·x²eˣ/(eˣ − 1)² to the heat capacity, k[x/(eˣ − 1) − ln(1 − e⁻ˣ)] to the entropy, and hν/2 + kT ln(1 − e⁻ˣ) to the free energy. These are averaged over the mesh, and given per atom. The mean square frequency is 97.77 THz², which corresponds to a Debye temperature of (h/k)·√(5⟨ν²⟩/3) = 613 K.

| T (K) | Free energy (meV) | Energy (meV) | Entropy (k) | Cv (k) | Cv (J/(g K)) |
| --- | --- | --- | --- | --- | --- |
| 0 | 52.78 | 52.78 | 0.0000 | 0.0000 | 0.0000 |
| 30 | 52.73 | 52.92 | 0.0759 | 0.1952 | 0.0405 |
| 40 | 52.63 | 53.15 | 0.1527 | 0.3493 | 0.0724 |
| 50 | 52.46 | 53.53 | 0.2484 | 0.5153 | 0.1068 |
| 75 | 51.62 | 55.08 | 0.5345 | 0.9150 | 0.1896 |
| 100 | 50.14 | 57.42 | 0.8457 | 1.2535 | 0.2598 |
| 125 | 47.98 | 60.43 | 1.1564 | 1.5333 | 0.3178 |
| 150 | 45.16 | 64.00 | 1.4571 | 1.7646 | 0.3657 |
| 200 | 37.66 | 72.40 | 2.0155 | 2.1117 | 0.4377 |
| 250 | 27.88 | 82.03 | 2.5136 | 2.3455 | 0.4861 |
| 300 | 16.08 | 92.50 | 2.9561 | 2.5043 | 0.5191 |
| 350 | 2.47 | 103.54 | 3.3510 | 2.6147 | 0.5419 |
| 400 | −12.74 | 114.99 | 3.7055 | 2.6934 | 0.5583 |
| 450 | −29.41 | 126.72 | 4.0263 | 2.7511 | 0.5702 |
| 500 | −47.40 | 138.67 | 4.3185 | 2.7943 | 0.5792 |
| 600 | −86.89 | 163.03 | 4.8336 | 2.8533 | 0.5914 |
| 700 | −130.49 | 187.79 | 5.2764 | 2.8904 | 0.5991 |
| 800 | −177.67 | 212.81 | 5.6641 | 2.9152 | 0.6042 |
| 900 | −227.99 | 238.01 | 6.0085 | 2.9325 | 0.6078 |
| 1000 | −281.12 | 263.33 | 6.3181 | 2.9450 | 0.6104 |

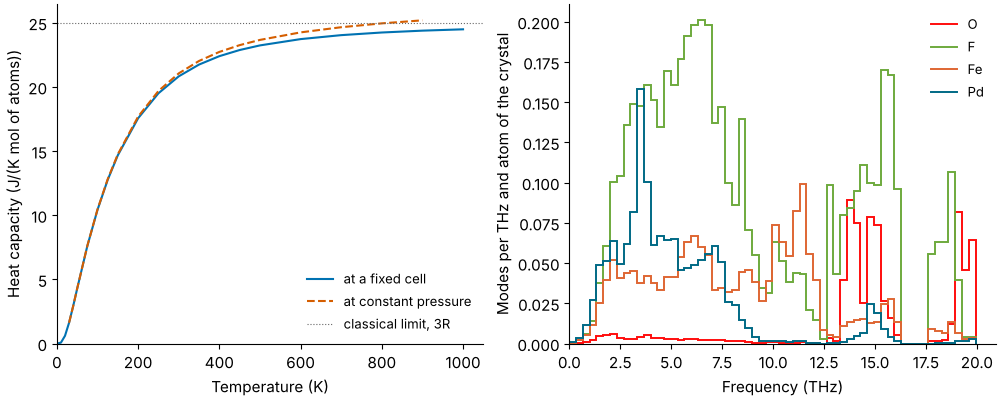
The lattice's heat capacity in S4 (left), and the density of the phonons from which it comes, divided among the elements by their shares of each mode's kinetic energy (right). The curve at constant pressure ends before the strain from warming passes 1.7% in the mean or 3% in one direction.

#### Stiffness

The cell was strained by ±0.6% in each of the six Voigt directions, with shears as engineering strains, and its atoms were relaxed each time. x, y and z are the Cartesian axes in which the conventional cell's unit vectors are a = (1.000, 0.012, 0.006), b = (0.451, 0.893, 0.007), c = (0.090, 0.055, 0.994). Stresses are in GPa, and positive in tension.

| Strain | xx | yy | zz | yz | xz | xy | Energy (meV/atom) | Largest shift (Å) |
| --- | --- | --- | --- | --- | --- | --- | --- | --- |
| +xx | 0.577 | 0.178 | 0.043 | −0.012 | 0.022 | 0.040 | 0.156 | 0.026 |
| −xx | −0.601 | −0.186 | −0.047 | 0.012 | −0.020 | −0.038 | 0.160 | 0.025 |
| +yy | 0.176 | 0.488 | 0.020 | 0.062 | 0.059 | 0.053 | 0.132 | 0.030 |
| −yy | −0.189 | −0.509 | −0.025 | −0.063 | −0.059 | −0.055 | 0.135 | 0.029 |
| +zz | 0.043 | 0.020 | 0.232 | −0.007 | −0.012 | 0.024 | 0.063 | 0.025 |
| −zz | −0.046 | −0.023 | −0.232 | 0.008 | 0.013 | −0.023 | 0.062 | 0.024 |
| +yz | −0.013 | 0.062 | −0.008 | 0.165 | 0.047 | −0.029 | 0.045 | 0.027 |
| −yz | 0.012 | −0.062 | 0.007 | −0.162 | −0.046 | 0.030 | 0.044 | 0.028 |
| +xz | 0.023 | 0.059 | −0.013 | 0.046 | 0.209 | −0.067 | 0.057 | 0.025 |
| −xz | −0.020 | −0.059 | 0.012 | −0.046 | −0.206 | 0.068 | 0.056 | 0.026 |
| +xy | 0.039 | 0.052 | 0.023 | −0.029 | −0.067 | 0.169 | 0.046 | 0.016 |
| −xy | −0.038 | −0.055 | −0.023 | 0.030 | 0.067 | −0.169 | 0.046 | 0.016 |

Each column of the stiffness is the difference between two such stresses over 0.012. So C₁₁ = (0.577 − (−0.601))/0.012 = 98.2 GPa. Making the matrix symmetric and giving it the relaxed structure's symmetry changes no entry by more than 0.1 GPa.

| C (GPa) | xx | yy | zz | yz | xz | xy |
| --- | --- | --- | --- | --- | --- | --- |
| xx | 98.2 | 30.4 | 7.4 | −2.0 | 3.6 | 6.4 |
| yy | 30.4 | 83.0 | 3.7 | 10.4 | 9.8 | 9.0 |
| zz | 7.4 | 3.7 | 38.6 | −1.3 | −2.0 | 3.9 |
| yz | −2.0 | 10.4 | −1.3 | 27.2 | 7.7 | −4.9 |
| xz | 3.6 | 9.8 | −2.0 | 7.7 | 34.6 | −11.2 |
| xy | 6.4 | 9.0 | 3.9 | −4.9 | −11.2 | 28.2 |

Its least eigenvalue is 16.9 GPa, so it resists every strain. Its inverse is the compliance S, and one over the sum of S's upper left nine entries is the static bulk modulus under even pressure, 24.3 GPa.

#### Grüneisen parameters

The force constants were calculated again in each of the twelve strained cells. A mode with eigenvector e and angular frequency ω then has γᵢ = −⟨e|∂D/∂εᵢ|e⟩/(2ω²) = −∂ln ω/∂εᵢ, where D is the dynamical matrix, and its volume parameter is the mean of γ along x, y and z. The optical modes at Γ are these. Each tensor is given the relaxed structure's symmetry, since a supercell can have less. Modes within 0.005 THz share their mean. No separate long-range electric term is added to the phonons, so the splitting of longitudinal from transverse optical modes is missing at Γ and rough near it.

| Mode | THz | Mostly | γ xx | γ yy | γ zz | γ volume |
| --- | --- | --- | --- | --- | --- | --- |
| 4 | 0.74 | Pd 63% | −1.02 | 1.89 | 0.70 | 0.53 |
| 5 | 0.76 | Fe 50% | 0.65 | 0.65 | 0.35 | 0.55 |
| 6 | 0.77 | Pd 82% | 1.10 | 1.48 | 0.94 | 1.17 |
| 7 | 0.87 | Pd 66% | 0.99 | 0.37 | 1.78 | 1.05 |
| 8 | 1.05 | F 35% | 1.21 | 0.79 | 1.05 | 1.02 |
| 9 | 1.31 | F 52% | −0.54 | −0.65 | −0.75 | −0.65 |
| 10 | 1.48 | Pd 47% | −1.15 | −0.89 | −0.73 | −0.92 |
| 11 | 1.74 | F 51% | −0.59 | −0.06 | −0.57 | −0.41 |
| 12 | 1.95 | F 63% | 2.26 | 3.21 | 4.24 | 3.24 |
| 13 | 1.99 | F 75% | 1.75 | 3.14 | 4.50 | 3.13 |
| 14 | 2.02 | F 53% | 0.23 | 0.19 | −0.14 | 0.09 |
| 15 | 2.08 | F 64% | 1.00 | 1.72 | 2.33 | 1.68 |
| 16 | 2.18 | F 73% | 1.86 | 3.00 | 4.49 | 3.12 |
| 17 | 2.50 | F 84% | 1.26 | 2.19 | 3.78 | 2.41 |
| 18 | 2.50 | F 81% | 1.26 | 2.19 | 3.78 | 2.41 |
| 19 | 2.67 | F 82% | 1.95 | 2.85 | 3.08 | 2.63 |
| 20 | 2.70 | F 79% | 0.08 | 0.77 | 2.95 | 1.27 |
| 21 | 2.92 | F 76% | 0.34 | 1.18 | 1.90 | 1.14 |
| 22 | 2.94 | F 81% | 0.76 | 1.11 | 2.28 | 1.38 |
| 23 | 3.00 | F 82% | 0.18 | 0.96 | 2.07 | 1.07 |
| 24 | 3.07 | F 89% | 0.66 | 1.22 | 2.43 | 1.44 |
| 25 | 3.30 | F 78% | 1.35 | 2.78 | 0.87 | 1.67 |
| 26 | 3.31 | F 75% | 2.67 | 3.09 | 3.45 | 3.07 |
| 27 | 3.37 | Pd 80% | 0.11 | 0.76 | −0.06 | 0.27 |
| 28 | 3.38 | Pd 58% | 0.28 | 1.42 | −0.26 | 0.48 |
| 29 | 3.50 | Pd 69% | 1.22 | 2.02 | 0.74 | 1.33 |
| 30 | 3.58 | Pd 70% | 0.61 | 0.44 | 0.47 | 0.51 |
| 31 | 3.62 | F 52% | 0.85 | 1.64 | 0.89 | 1.13 |
| 32 | 3.64 | Pd 89% | 1.67 | 2.26 | 0.27 | 1.40 |
| 33 | 3.64 | Pd 93% | 1.67 | 2.26 | 0.27 | 1.40 |
| 34 | 3.65 | F 66% | 0.17 | 0.60 | 1.67 | 0.81 |
| 35 | 3.80 | F 68% | 2.70 | 3.66 | 3.02 | 3.13 |
| 36 | 3.99 | Pd 62% | −0.11 | 0.22 | 0.07 | 0.06 |
| 37 | 4.11 | Pd 49% | 0.14 | 0.55 | 0.09 | 0.26 |
| 38 | 4.15 | F 85% | 0.38 | 0.44 | 0.95 | 0.59 |
| 39 | 4.26 | F 67% | −0.06 | 0.35 | 1.79 | 0.70 |
| 40 | 4.47 | Pd 72% | 1.71 | 1.24 | 0.21 | 1.05 |
| 41 | 4.58 | Pd 58% | 1.45 | 1.00 | 1.04 | 1.17 |
| 42 | 4.64 | F 90% | −0.03 | −0.22 | 2.17 | 0.64 |
| 43 | 4.82 | F 87% | −0.15 | 1.00 | 0.56 | 0.47 |
| 44 | 4.91 | F 61% | 0.73 | 1.35 | 0.58 | 0.89 |
| 45 | 5.04 | F 88% | −0.63 | −0.26 | 1.78 | 0.30 |
| 46 | 5.10 | F 66% | 1.02 | 1.16 | 1.38 | 1.19 |
| 47 | 5.11 | F 67% | 1.86 | 2.32 | 2.53 | 2.24 |
| 48 | 5.12 | F 79% | 0.99 | 1.60 | 1.81 | 1.47 |
| 49 | 5.14 | F 93% | −1.15 | −0.89 | 1.48 | −0.19 |
| 50 | 5.17 | Pd 68% | 1.03 | 1.01 | 0.14 | 0.73 |
| 51 | 5.20 | Pd 57% | 1.03 | 1.32 | 0.66 | 1.00 |
| 52 | 5.49 | F 59% | −0.08 | −0.26 | 0.47 | 0.04 |
| 53 | 5.56 | F 74% | 0.33 | 0.76 | 0.96 | 0.68 |
| 54 | 5.71 | F 62% | 0.18 | −0.25 | −0.29 | −0.12 |
| 55 | 5.75 | F 64% | −0.08 | −0.35 | 0.22 | −0.07 |
| 56 | 5.81 | F 72% | 1.06 | 0.57 | 0.57 | 0.73 |
| 57 | 5.90 | F 79% | 1.34 | 1.05 | 1.27 | 1.22 |
| 58 | 5.94 | F 78% | 1.00 | 1.34 | 1.25 | 1.20 |
| 59 | 6.00 | F 54% | −0.03 | −0.24 | 0.44 | 0.06 |
| 60 | 6.24 | F 53% | −0.05 | −0.35 | 0.19 | −0.07 |
| 61 | 6.27 | F 58% | 0.19 | 0.14 | −0.19 | 0.05 |
| 62 | 6.29 | F 52% | 0.43 | 0.36 | −0.18 | 0.20 |
| 63 | 6.30 | F 60% | 0.55 | 0.59 | 0.63 | 0.59 |
| 64 | 6.38 | F 66% | 0.47 | 0.22 | 0.86 | 0.52 |
| 65 | 6.47 | F 55% | 0.30 | 0.18 | 0.30 | 0.26 |
| 66 | 6.54 | F 57% | 0.20 | −0.02 | 0.06 | 0.08 |
| 67 | 6.67 | F 54% | 0.21 | 0.25 | 0.13 | 0.20 |
| 68 | 6.75 | F 72% | −0.05 | 0.14 | 0.04 | 0.04 |
| 69 | 6.86 | F 80% | −0.04 | 0.17 | 0.23 | 0.12 |
| 70 | 6.88 | F 68% | 0.19 | 0.10 | 0.49 | 0.26 |
| 71 | 6.96 | F 81% | 0.57 | 0.26 | 0.12 | 0.32 |
| 72 | 7.00 | F 74% | 0.76 | 0.46 | 0.15 | 0.46 |
| 73 | 7.15 | F 67% | 0.27 | 0.32 | 0.61 | 0.40 |
| 74 | 7.17 | F 61% | 0.14 | 0.26 | 0.45 | 0.28 |
| 75 | 7.33 | Pd 50% | 1.31 | 1.56 | 0.14 | 1.00 |
| 76 | 7.46 | Pd 84% | 2.40 | 2.29 | 0.17 | 1.62 |
| 77 | 7.47 | Pd 80% | 2.27 | 2.17 | 0.08 | 1.50 |
| 78 | 7.60 | F 52% | 0.51 | 0.42 | 0.21 | 0.38 |
| 79 | 7.69 | Pd 85% | 2.14 | 2.14 | 0.11 | 1.46 |
| 80 | 7.75 | F 94% | −0.01 | 0.38 | 0.57 | 0.31 |
| 81 | 7.76 | F 95% | 0.03 | 0.39 | 0.62 | 0.35 |
| 82 | 7.90 | Pd 67% | 2.07 | 1.69 | 0.03 | 1.26 |
| 83 | 8.11 | F 53% | 1.75 | 1.53 | 1.14 | 1.47 |
| 84 | 8.26 | F 76% | 1.39 | 1.27 | 1.53 | 1.39 |
| 85 | 8.43 | F 49% | 1.37 | 1.22 | 0.57 | 1.05 |
| 86 | 8.55 | F 44% | 1.69 | 1.13 | 0.79 | 1.20 |
| 87 | 8.57 | F 56% | 1.17 | 1.01 | 1.16 | 1.11 |
| 88 | 8.58 | F 95% | 1.14 | 0.76 | 1.15 | 1.01 |
| 89 | 8.61 | F 92% | 1.11 | 0.75 | 1.07 | 0.98 |
| 90 | 8.66 | F 83% | 1.19 | 1.35 | 1.11 | 1.22 |
| 91 | 8.67 | F 52% | 1.32 | 1.40 | 1.31 | 1.34 |
| 92 | 8.83 | F 62% | 1.21 | 1.25 | 1.12 | 1.19 |
| 93 | 8.97 | F 65% | 1.02 | 0.70 | 1.22 | 0.98 |
| 94 | 9.01 | F 58% | 1.11 | 1.23 | 0.66 | 1.00 |
| 95 | 9.32 | Fe 51% | 0.92 | 0.53 | 0.87 | 0.77 |
| 96 | 9.36 | Fe 44% | 0.91 | 0.93 | 0.21 | 0.68 |
| 97 | 9.43 | Fe 65% | 0.94 | 1.01 | 0.64 | 0.86 |
| 98 | 9.59 | Fe 62% | 0.92 | 1.08 | 0.47 | 0.83 |
| 99 | 9.76 | F 59% | 1.02 | 0.22 | 0.82 | 0.68 |
| 100 | 10.17 | F 53% | 0.91 | 0.56 | 0.94 | 0.80 |
| 101 | 10.31 | F 50% | 0.99 | 1.08 | 0.76 | 0.94 |
| 102 | 10.35 | Fe 61% | 0.50 | 0.38 | 0.58 | 0.49 |
| 103 | 10.40 | Fe 56% | 1.04 | 0.62 | 0.63 | 0.76 |
| 104 | 10.47 | Fe 73% | 0.57 | 1.05 | 0.20 | 0.61 |
| 105 | 10.54 | Fe 64% | 0.97 | 0.92 | 0.18 | 0.69 |
| 106 | 10.94 | Fe 80% | 0.86 | 0.18 | 0.54 | 0.53 |
| 107 | 11.05 | F 61% | 0.91 | −0.09 | 0.59 | 0.47 |
| 108 | 11.07 | Fe 84% | 0.75 | 0.97 | 0.94 | 0.89 |
| 109 | 11.08 | Fe 83% | 0.79 | 0.96 | 0.98 | 0.91 |
| 110 | 11.27 | Fe 58% | 0.88 | −0.05 | 0.60 | 0.48 |
| 111 | 12.86 | F 92% | −0.08 | −0.51 | 0.56 | −0.01 |
| 112 | 12.93 | F 86% | −0.23 | −0.68 | 0.79 | −0.04 |
| 113 | 13.18 | F 88% | 0.51 | 0.20 | −0.24 | 0.16 |
| 114 | 13.25 | F 72% | 0.24 | 0.07 | 0.00 | 0.10 |
| 115 | 13.39 | O 96% | −0.46 | −0.67 | 0.39 | −0.25 |
| 116 | 13.39 | O 92% | −0.46 | −0.67 | 0.39 | −0.25 |
| 117 | 13.45 | O 80% | −0.27 | 0.09 | 0.24 | 0.02 |
| 118 | 13.49 | O 67% | −0.21 | 0.14 | 0.18 | 0.04 |
| 119 | 13.76 | F 80% | 0.44 | 0.58 | 0.07 | 0.37 |
| 120 | 13.78 | F 81% | 0.40 | 0.49 | 0.15 | 0.35 |
| 121 | 13.95 | F 83% | 0.45 | 0.19 | 0.00 | 0.21 |
| 122 | 14.01 | F 82% | 0.29 | 0.12 | −0.06 | 0.12 |
| 123 | 14.49 | F 83% | 0.23 | 0.30 | −0.23 | 0.10 |
| 124 | 14.60 | F 84% | 0.33 | 0.40 | −0.15 | 0.19 |
| 125 | 14.63 | F 81% | 0.28 | −0.01 | 0.21 | 0.16 |
| 126 | 14.84 | F 84% | 0.23 | 0.27 | 0.12 | 0.21 |
| 127 | 14.91 | F 80% | 0.21 | −0.14 | 0.13 | 0.07 |
| 128 | 15.05 | O 73% | −0.39 | −0.46 | 0.18 | −0.22 |
| 129 | 15.08 | O 77% | −0.37 | −0.51 | 0.23 | −0.22 |
| 130 | 15.21 | F 81% | 0.06 | 0.02 | 0.00 | 0.02 |
| 131 | 15.26 | F 66% | 0.04 | −0.26 | 0.33 | 0.04 |
| 132 | 15.34 | F 64% | 0.15 | −0.08 | 0.27 | 0.11 |
| 133 | 15.68 | F 50% | −0.04 | 0.01 | 0.02 | −0.01 |
| 134 | 15.69 | O 48% | −0.11 | 0.06 | 0.09 | 0.02 |
| 135 | 15.77 | F 83% | 0.60 | 0.17 | −0.12 | 0.22 |
| 136 | 15.79 | F 82% | 0.33 | 0.31 | −0.03 | 0.20 |
| 137 | 15.84 | F 65% | 0.18 | 0.18 | 0.17 | 0.18 |
| 138 | 15.88 | F 61% | 0.27 | 0.13 | 0.13 | 0.18 |
| 139 | 15.99 | F 83% | 0.60 | 0.38 | 0.06 | 0.35 |
| 140 | 16.03 | F 81% | 0.61 | 0.32 | 0.03 | 0.32 |
| 141 | 17.63 | F 76% | 0.43 | 0.38 | −0.41 | 0.14 |
| 142 | 17.78 | F 84% | 0.45 | 0.31 | −0.46 | 0.10 |
| 143 | 18.67 | F 64% | 0.30 | 0.21 | −0.24 | 0.09 |
| 144 | 18.78 | F 90% | 0.30 | 0.15 | −0.41 | 0.01 |
| 145 | 18.91 | O 53% | 0.26 | 0.15 | −0.03 | 0.13 |
| 146 | 19.05 | O 57% | 0.19 | 0.06 | −0.13 | 0.04 |
| 147 | 19.05 | F 90% | 0.19 | 0.06 | −0.13 | 0.04 |
| 148 | 19.11 | F 73% | 0.17 | 0.04 | −0.14 | 0.02 |
| 149 | 19.93 | O 88% | 0.27 | 0.24 | 0.23 | 0.25 |
| 150 | 19.94 | O 88% | 0.28 | 0.25 | 0.26 | 0.26 |

Over the whole mesh, with the branches numbered by frequency at each wave vector:

| Branch | Range (THz) | Mean γ | Its standard deviation | Heat capacity at 300 K (k) | Mostly |
| --- | --- | --- | --- | --- | --- |
| 1 | 0.29 to 1.96 | −0.08 | 0.63 | 0.996 | Pd 42% |
| 2 | 0.31 to 2.01 | 0.17 | 0.59 | 0.995 | Pd 49% |
| 3 | 0.49 to 2.18 | 0.12 | 0.52 | 0.994 | Pd 47% |
| 4 | 0.63 to 2.22 | 0.28 | 0.48 | 0.994 | Pd 53% |
| 5 | 0.66 to 2.27 | 0.13 | 0.57 | 0.993 | F 38% |
| 6 | 0.79 to 2.32 | 0.43 | 0.47 | 0.992 | F 37% |
| 7 | 0.94 to 2.42 | 0.49 | 0.46 | 0.991 | F 42% |
| 8 | 1.07 to 2.46 | 0.58 | 0.52 | 0.991 | F 41% |
| 9 | 1.36 to 2.64 | 0.61 | 0.56 | 0.990 | F 49% |
| 10 | 1.47 to 2.70 | 0.46 | 0.48 | 0.989 | F 49% |
| 11 | 1.77 to 2.88 | 0.56 | 0.50 | 0.987 | F 49% |
| 12 | 1.89 to 2.91 | 0.85 | 0.51 | 0.987 | F 49% |
| 13 | 1.99 to 2.95 | 1.02 | 0.66 | 0.986 | F 52% |
| 14 | 2.06 to 2.98 | 0.88 | 0.61 | 0.985 | F 53% |
| 15 | 2.09 to 3.07 | 1.11 | 0.70 | 0.984 | F 57% |
| 16 | 2.13 to 3.16 | 1.01 | 0.65 | 0.983 | F 58% |
| 17 | 2.51 to 3.25 | 0.90 | 0.51 | 0.982 | F 58% |
| 18 | 2.52 to 3.32 | 1.04 | 0.61 | 0.981 | F 56% |
| 19 | 2.65 to 3.37 | 0.99 | 0.58 | 0.980 | F 55% |
| 20 | 2.67 to 3.41 | 1.15 | 0.49 | 0.979 | F 54% |
| 21 | 2.88 to 3.51 | 0.87 | 0.42 | 0.978 | F 56% |
| 22 | 2.95 to 3.53 | 0.81 | 0.34 | 0.977 | F 52% |
| 23 | 3.04 to 3.60 | 0.82 | 0.35 | 0.976 | F 47% |
| 24 | 3.10 to 3.64 | 0.77 | 0.35 | 0.975 | F 49% |
| 25 | 3.25 to 3.69 | 0.74 | 0.35 | 0.974 | F 47% |
| 26 | 3.31 to 3.74 | 0.66 | 0.37 | 0.974 | Pd 45% |
| 27 | 3.37 to 3.80 | 0.59 | 0.37 | 0.973 | Pd 45% |
| 28 | 3.40 to 3.85 | 0.76 | 0.41 | 0.972 | F 47% |
| 29 | 3.49 to 3.95 | 0.73 | 0.31 | 0.971 | F 47% |
| 30 | 3.53 to 3.98 | 0.69 | 0.26 | 0.970 | F 49% |
| 31 | 3.62 to 4.06 | 0.78 | 0.32 | 0.969 | F 54% |
| 32 | 3.64 to 4.10 | 0.79 | 0.30 | 0.968 | F 53% |
| 33 | 3.66 to 4.17 | 0.79 | 0.38 | 0.967 | F 56% |
| 34 | 3.69 to 4.27 | 0.78 | 0.38 | 0.966 | F 58% |
| 35 | 3.78 to 4.34 | 0.77 | 0.42 | 0.965 | F 59% |
| 36 | 3.93 to 4.39 | 0.60 | 0.21 | 0.963 | F 61% |
| 37 | 4.02 to 4.60 | 0.63 | 0.27 | 0.962 | F 59% |
| 38 | 4.10 to 4.64 | 0.68 | 0.26 | 0.960 | F 63% |
| 39 | 4.29 to 4.70 | 0.64 | 0.24 | 0.958 | F 55% |
| 40 | 4.32 to 4.73 | 0.73 | 0.24 | 0.957 | F 46% |
| 41 | 4.49 to 4.81 | 0.65 | 0.26 | 0.956 | F 59% |
| 42 | 4.58 to 4.83 | 0.65 | 0.20 | 0.954 | F 63% |
| 43 | 4.68 to 4.92 | 0.72 | 0.23 | 0.952 | F 62% |
| 44 | 4.76 to 4.99 | 0.65 | 0.28 | 0.951 | F 62% |
| 45 | 4.80 to 5.18 | 0.71 | 0.38 | 0.950 | F 62% |
| 46 | 4.88 to 5.26 | 0.63 | 0.28 | 0.949 | F 60% |
| 47 | 4.96 to 5.35 | 0.70 | 0.27 | 0.947 | F 58% |
| 48 | 5.00 to 5.37 | 0.69 | 0.25 | 0.945 | F 54% |
| 49 | 5.09 to 5.40 | 0.77 | 0.27 | 0.944 | F 59% |
| 50 | 5.15 to 5.45 | 0.79 | 0.29 | 0.943 | F 65% |
| 51 | 5.24 to 5.56 | 0.64 | 0.32 | 0.941 | F 63% |
| 52 | 5.32 to 5.58 | 0.57 | 0.27 | 0.939 | F 65% |
| 53 | 5.41 to 5.66 | 0.55 | 0.28 | 0.937 | F 64% |
| 54 | 5.47 to 5.74 | 0.49 | 0.26 | 0.936 | F 64% |
| 55 | 5.53 to 5.80 | 0.49 | 0.32 | 0.935 | F 63% |
| 56 | 5.59 to 5.87 | 0.48 | 0.32 | 0.933 | F 63% |
| 57 | 5.67 to 5.93 | 0.50 | 0.30 | 0.931 | F 64% |
| 58 | 5.71 to 5.96 | 0.56 | 0.22 | 0.930 | F 64% |
| 59 | 5.77 to 6.09 | 0.62 | 0.20 | 0.929 | F 62% |
| 60 | 5.88 to 6.23 | 0.61 | 0.23 | 0.927 | F 60% |
| 61 | 5.93 to 6.28 | 0.62 | 0.24 | 0.925 | F 62% |
| 62 | 5.97 to 6.29 | 0.62 | 0.24 | 0.924 | F 65% |
| 63 | 6.02 to 6.35 | 0.64 | 0.24 | 0.923 | F 63% |
| 64 | 6.10 to 6.39 | 0.61 | 0.24 | 0.921 | F 61% |
| 65 | 6.15 to 6.50 | 0.62 | 0.19 | 0.919 | F 63% |
| 66 | 6.23 to 6.62 | 0.63 | 0.19 | 0.917 | F 63% |
| 67 | 6.27 to 6.72 | 0.64 | 0.28 | 0.916 | F 59% |
| 68 | 6.34 to 6.78 | 0.63 | 0.26 | 0.914 | F 62% |
| 69 | 6.38 to 6.84 | 0.58 | 0.24 | 0.913 | F 65% |
| 70 | 6.46 to 6.86 | 0.62 | 0.24 | 0.912 | F 64% |
| 71 | 6.52 to 6.99 | 0.66 | 0.20 | 0.910 | F 66% |
| 72 | 6.58 to 7.03 | 0.63 | 0.21 | 0.908 | F 65% |
| 73 | 6.60 to 7.17 | 0.62 | 0.23 | 0.906 | F 65% |
| 74 | 6.63 to 7.18 | 0.57 | 0.22 | 0.905 | F 65% |
| 75 | 6.71 to 7.38 | 0.88 | 0.32 | 0.903 | F 53% |
| 76 | 6.75 to 7.46 | 0.84 | 0.33 | 0.901 | F 53% |
| 77 | 6.80 to 7.49 | 0.98 | 0.29 | 0.899 | F 46% |
| 78 | 6.81 to 7.59 | 0.89 | 0.28 | 0.897 | F 51% |
| 79 | 6.96 to 7.75 | 0.74 | 0.22 | 0.894 | F 71% |
| 80 | 7.06 to 7.76 | 0.64 | 0.17 | 0.893 | F 74% |
| 81 | 7.11 to 7.80 | 0.84 | 0.24 | 0.890 | F 68% |
| 82 | 7.14 to 7.91 | 0.99 | 0.20 | 0.888 | F 66% |
| 83 | 7.22 to 8.17 | 1.01 | 0.14 | 0.886 | F 66% |
| 84 | 7.24 to 8.27 | 1.02 | 0.13 | 0.883 | F 65% |
| 85 | 7.51 to 8.39 | 1.06 | 0.12 | 0.880 | F 59% |
| 86 | 7.65 to 8.52 | 1.02 | 0.11 | 0.875 | F 58% |
| 87 | 7.81 to 8.55 | 1.01 | 0.10 | 0.871 | F 60% |
| 88 | 7.92 to 8.59 | 0.97 | 0.10 | 0.868 | F 63% |
| 89 | 8.12 to 8.61 | 1.14 | 0.09 | 0.863 | F 73% |
| 90 | 8.24 to 8.68 | 1.14 | 0.11 | 0.860 | F 73% |
| 91 | 8.29 to 8.76 | 1.13 | 0.10 | 0.858 | F 69% |
| 92 | 8.49 to 8.82 | 1.10 | 0.14 | 0.855 | F 62% |
| 93 | 8.68 to 9.05 | 1.05 | 0.12 | 0.849 | F 53% |
| 94 | 8.79 to 9.17 | 0.98 | 0.11 | 0.845 | F 51% |
| 95 | 8.98 to 9.37 | 0.92 | 0.13 | 0.839 | F 58% |
| 96 | 9.25 to 9.66 | 0.85 | 0.06 | 0.829 | F 57% |
| 97 | 9.47 to 10.13 | 0.82 | 0.06 | 0.816 | Fe 53% |
| 98 | 9.54 to 10.21 | 0.85 | 0.06 | 0.812 | Fe 56% |
| 99 | 9.82 to 10.31 | 0.77 | 0.07 | 0.806 | Fe 51% |
| 100 | 10.00 to 10.50 | 0.81 | 0.09 | 0.801 | Fe 55% |
| 101 | 10.18 to 10.67 | 0.81 | 0.10 | 0.796 | Fe 53% |
| 102 | 10.27 to 10.90 | 0.73 | 0.11 | 0.790 | Fe 50% |
| 103 | 10.45 to 11.27 | 0.64 | 0.06 | 0.781 | Fe 60% |
| 104 | 10.49 to 11.42 | 0.63 | 0.07 | 0.775 | Fe 65% |
| 105 | 10.60 to 11.66 | 0.71 | 0.07 | 0.770 | Fe 67% |
| 106 | 10.84 to 11.71 | 0.70 | 0.09 | 0.766 | Fe 62% |
| 107 | 11.07 to 11.84 | 0.76 | 0.08 | 0.759 | Fe 75% |
| 108 | 11.08 to 11.90 | 0.74 | 0.08 | 0.757 | Fe 71% |
| 109 | 11.12 to 12.49 | 0.74 | 0.09 | 0.747 | Fe 72% |
| 110 | 11.25 to 12.52 | 0.72 | 0.10 | 0.744 | Fe 71% |
| 111 | 12.80 to 12.98 | −0.05 | 0.03 | 0.711 | F 93% |
| 112 | 12.80 to 13.01 | −0.05 | 0.02 | 0.710 | F 91% |
| 113 | 13.17 to 13.62 | 0.19 | 0.04 | 0.694 | F 86% |
| 114 | 13.24 to 13.63 | 0.23 | 0.05 | 0.688 | F 84% |
| 115 | 13.39 to 13.94 | −0.02 | 0.21 | 0.680 | O 50% |
| 116 | 13.40 to 13.98 | −0.10 | 0.18 | 0.678 | O 66% |
| 117 | 13.45 to 14.04 | −0.02 | 0.14 | 0.676 | O 54% |
| 118 | 13.48 to 14.11 | 0.03 | 0.11 | 0.673 | O 50% |
| 119 | 13.67 to 14.18 | 0.05 | 0.11 | 0.671 | O 48% |
| 120 | 13.73 to 14.32 | 0.06 | 0.13 | 0.668 | O 46% |
| 121 | 13.97 to 14.53 | 0.14 | 0.14 | 0.661 | F 65% |
| 122 | 14.02 to 14.59 | 0.17 | 0.11 | 0.657 | F 69% |
| 123 | 14.30 to 14.67 | 0.17 | 0.09 | 0.651 | F 76% |
| 124 | 14.42 to 14.72 | 0.22 | 0.07 | 0.647 | F 77% |
| 125 | 14.56 to 14.89 | 0.05 | 0.13 | 0.643 | F 51% |
| 126 | 14.61 to 14.96 | −0.03 | 0.13 | 0.640 | O 47% |
| 127 | 14.67 to 15.01 | 0.00 | 0.12 | 0.637 | O 43% |
| 128 | 14.80 to 15.11 | 0.03 | 0.12 | 0.634 | F 42% |
| 129 | 14.92 to 15.24 | 0.05 | 0.06 | 0.629 | F 44% |
| 130 | 15.02 to 15.29 | 0.07 | 0.04 | 0.626 | F 45% |
| 131 | 15.10 to 15.38 | 0.08 | 0.05 | 0.623 | F 65% |
| 132 | 15.22 to 15.50 | 0.09 | 0.05 | 0.619 | F 73% |
| 133 | 15.39 to 15.68 | 0.09 | 0.07 | 0.614 | F 71% |
| 134 | 15.41 to 15.69 | 0.08 | 0.07 | 0.613 | F 69% |
| 135 | 15.55 to 15.78 | 0.12 | 0.09 | 0.609 | F 79% |
| 136 | 15.59 to 15.80 | 0.15 | 0.09 | 0.608 | F 79% |
| 137 | 15.67 to 15.90 | 0.23 | 0.04 | 0.603 | F 81% |
| 138 | 15.81 to 15.94 | 0.27 | 0.03 | 0.599 | F 83% |
| 139 | 15.93 to 16.04 | 0.23 | 0.05 | 0.596 | F 82% |
| 140 | 15.94 to 16.07 | 0.24 | 0.04 | 0.594 | F 82% |
| 141 | 17.65 to 18.06 | −0.02 | 0.05 | 0.528 | F 85% |
| 142 | 17.71 to 18.15 | 0.03 | 0.05 | 0.523 | F 85% |
| 143 | 18.03 to 18.69 | 0.01 | 0.03 | 0.505 | F 85% |
| 144 | 18.04 to 18.76 | 0.00 | 0.02 | 0.503 | F 88% |
| 145 | 18.43 to 18.95 | 0.01 | 0.04 | 0.496 | F 75% |
| 146 | 18.44 to 19.03 | −0.02 | 0.04 | 0.494 | F 85% |
| 147 | 19.06 to 19.32 | 0.23 | 0.05 | 0.482 | O 74% |
| 148 | 19.10 to 19.33 | 0.21 | 0.06 | 0.481 | O 68% |
| 149 | 19.40 to 19.93 | 0.26 | 0.01 | 0.465 | O 86% |
| 150 | 19.41 to 19.93 | 0.26 | 0.01 | 0.465 | O 86% |

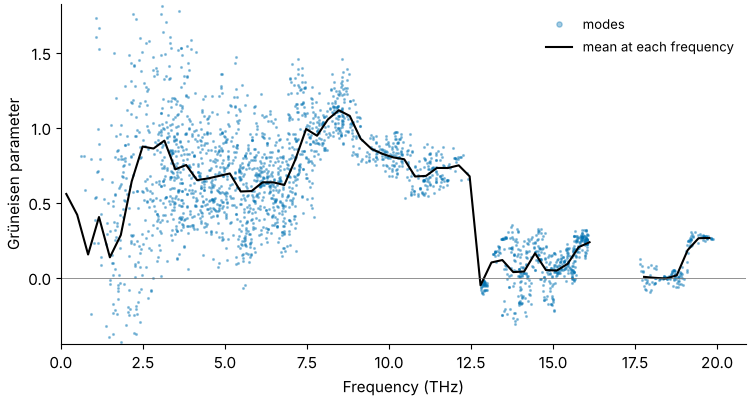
The volume Grüneisen parameters of 2,500 modes of S4 picked at random from the mesh, of which 29 lie outside the plot. A positive one softens as the crystal swells. Modes with a negative one hold 7.9% of the heat capacity at 300 K.

#### Expansion to first order

Warming at a fixed cell builds up a thermal pressure, positive in compression, whose slope with temperature is Σ c·γᵢ/V over the modes, where c is a mode's heat capacity. Letting the cell yield turns that into α = S·Σ c·γ/V. At 300 K, Cv = 2.5043 k per atom and V = 14.205 Å³ per atom, so Cv/V = 2.4342 MPa/K.

| Direction | γ, weighted by heat capacity | Thermal pressure's slope (MPa/K) | α (10⁻⁶/K) |
| --- | --- | --- | --- |
| xx | 0.638 | 1.552 | 9.10 |
| yy | 0.687 | 1.671 | 21.65 |
| zz | 0.478 | 1.165 | 27.70 |
| yz | −0.048 | −0.118 | −10.50 |
| xz | −0.078 | −0.190 | −16.85 |
| xy | −0.050 | −0.121 | −25.59 |

The first three add up to a volume coefficient of 58.4×10⁻⁶/K, and the shears are engineering strains. The tensor's principal values are −2.2, 29.6, 31.0×10⁻⁶/K. Zero-point motion alone swells the static cell by 0.95% in volume. The heat capacity at constant pressure adds T·V·α·C·α, which is 0.0278 k per atom at 300 K.

| T (K) | γ = αBV/Cv | α along a (10⁻⁶/K) | along b | along c | α volume | Volume over the static one (%) | Cp (J/(K mol of atoms)) |
| --- | --- | --- | --- | --- | --- | --- | --- |
| 30 | 0.647 | 0.25 | 0.25 | 1.04 | 5.06 | 0.949 | 1.624 |
| 40 | 0.686 | 0.64 | 0.64 | 2.64 | 9.60 | 0.956 | 2.906 |
| 50 | 0.696 | 1.17 | 1.17 | 4.50 | 14.37 | 0.968 | 4.288 |
| 75 | 0.696 | 2.69 | 2.69 | 9.26 | 25.53 | 1.019 | 7.621 |
| 100 | 0.687 | 4.10 | 4.10 | 13.42 | 34.52 | 1.094 | 10.452 |
| 125 | 0.672 | 5.25 | 5.25 | 16.67 | 41.29 | 1.189 | 12.800 |
| 150 | 0.654 | 6.15 | 6.15 | 19.12 | 46.26 | 1.299 | 14.747 |
| 200 | 0.622 | 7.39 | 7.39 | 22.32 | 52.63 | 1.548 | 17.685 |
| 250 | 0.599 | 8.17 | 8.17 | 24.17 | 56.25 | 1.821 | 19.681 |
| 300 | 0.582 | 8.67 | 8.67 | 25.31 | 58.44 | 2.108 | 21.053 |
| 350 | 0.571 | 9.02 | 9.02 | 26.05 | 59.85 | 2.404 | 22.021 |
| 400 | 0.564 | 9.25 | 9.25 | 26.55 | 60.81 | 2.706 | 22.726 |
| 450 | 0.558 | 9.43 | 9.43 | 26.91 | 61.48 | 3.012 | 23.254 |
| 500 | 0.554 | 9.55 | 9.55 | 27.17 | 61.97 | 3.320 | 23.661 |
| 600 | 0.548 | 9.73 | 9.73 | 27.52 | 62.63 | 3.944 | 24.247 |
| 700 | 0.544 | 9.84 | 9.84 | 27.74 | 63.03 | 4.572 | 24.650 |
| 800 | 0.542 | 9.91 | 9.91 | 27.88 | 63.29 | 5.204 | 24.950 |
| 900 | 0.540 | 9.96 | 9.96 | 27.97 | 63.47 | 5.837 | 25.187 |

Under 30 K the mesh is too coarse for the few modes that count. By 1000 K the strain from warming has passed 1.7% in the mean or 3% in one direction, and a theory of first order gives no value.

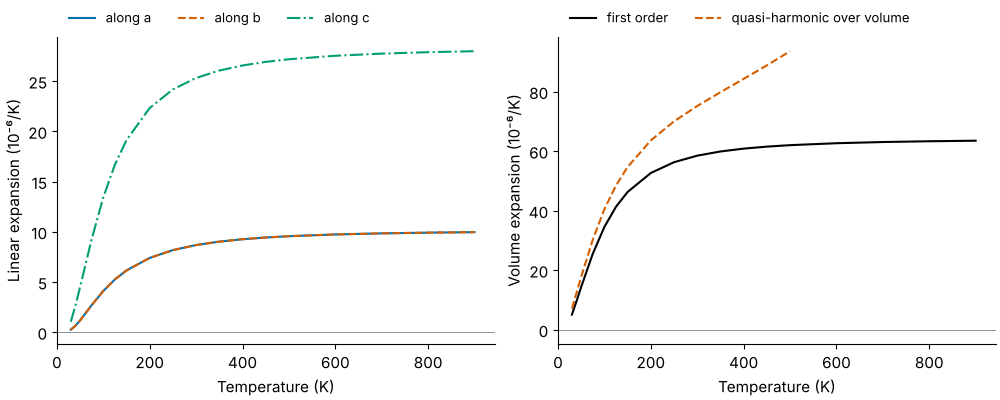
The coefficients of thermal expansion of S4, along the conventional cell's axes to first order (left) and of its volume (right). The first-order curves end before the strain from warming passes 1.7% in the mean or 3% in one direction. The quasi-harmonic curve ends where its least free energy leaves the volumes in the fit, or at 1,000 K.

#### The quasi-harmonic approximation over volume

At each of these volumes the cell's shape and the atoms were relaxed in the static potential, and the phonons were calculated again. Energies are in meV per atom, the static one being measured from the static minimum.

| Change (%) | Volume (Å³/atom) | Static energy | Static pressure (GPa) | Lowest mode (THz) | Mean (THz) | Phonons' free energy at 0 K | 300 K | 600 K | 900 K | In the fit |
| --- | --- | --- | --- | --- | --- | --- | --- | --- | --- | --- |
| −3.5 | 13.707 | 1.41 | 0.940 | 0.29 | 8.626 | 53.51 | 17.68 | −83.90 | −223.57 | yes |
| −2.0 | 13.920 | 0.44 | 0.512 | 0.29 | 8.574 | 53.19 | 16.99 | −85.18 | −225.46 | yes |
| −1.0 | 14.062 | 0.11 | 0.248 | 0.28 | 8.540 | 52.98 | 16.53 | −86.04 | −226.73 | yes |
| 0.0 | 14.205 | 0.00 | 0.000 | 0.29 | 8.508 | 52.78 | 16.08 | −86.89 | −227.99 | yes |
| 1.0 | 14.347 | 0.10 | −0.234 | 0.29 | 8.475 | 52.58 | 15.63 | −87.74 | −229.24 | yes |
| 2.0 | 14.489 | 0.41 | −0.456 | 0.29 | 8.443 | 52.38 | 15.17 | −88.60 | −230.52 | yes |
| 3.5 | 14.702 | 1.23 | −0.765 | 0.29 | 8.395 | 52.08 | 14.45 | −89.95 | −232.53 | yes |
| 5.0 | 14.915 | 2.43 | −1.045 | 0.27 | 8.346 | 51.78 | 13.66 | −91.46 | −234.77 | yes |
| 7.0 | 15.199 | 4.67 | −1.719 | 0.28 | 8.258 | 51.23 | 12.66 | −93.24 | −237.38 | no |
| 9.5 | 15.554 | 10.62 | −3.627 | 0.31 | 8.063 | 50.02 | 11.86 | −94.16 | −238.56 | no |

Modes that are imaginary or under 0.1 THz are left out of the sums, and take their entropy with them. So the fit uses the longest run of volumes round the static one in which a real lowest mode keeps a third of its frequency, the share that is left out changes by under 0.05%, the cell relaxed, and the results lie on smooth curves.

The static energy is fitted by a third-order Birch–Murnaghan curve, which gives the calculated pressures within 0.01 GPa, and the phonons' free energy by a parabola, which misses it at 300 K by at most 0.027 meV per atom. Their sum F is least at the equilibrium volume. There B = V·∂²F/∂V², α = (∂s/∂V)/B with s the entropy, and Cp = Cv + T·V·B·α².

| T (K) | Volume (Å³/atom) | B (GPa) | α volume (10⁻⁶/K) | The same to first order | Cp (J/(K mol of atoms)) |
| --- | --- | --- | --- | --- | --- |
| 0 | 14.3427 | 23.3 | 0.0 | 0.0 | 0.000 |
| 50 | 14.3473 | 23.1 | 17.8 | 14.4 | 4.338 |
| 75 | 14.3557 | 23.0 | 30.2 | 25.5 | 7.689 |
| 100 | 14.3687 | 22.8 | 40.5 | 34.5 | 10.530 |
| 125 | 14.3847 | 22.5 | 48.4 | 41.3 | 12.882 |
| 150 | 14.4034 | 22.3 | 54.6 | 46.3 | 14.832 |
| 200 | 14.4460 | 21.7 | 63.6 | 52.6 | 17.776 |
| 250 | 14.4946 | 21.2 | 70.0 | 56.2 | 19.784 |
| 300 | 14.5471 | 20.6 | 75.1 | 58.4 | 21.178 |
| 350 | 14.6035 | 20.0 | 79.8 | 59.9 | 22.176 |
| 400 | 14.6636 | 19.3 | 84.2 | 60.8 | 22.920 |
| 450 | 14.7273 | 18.7 | 88.8 | 61.5 | 23.499 |
| 500 | 14.7946 | 18.0 | 93.5 | 62.0 | 23.970 |

By 600 K the least free energy has left the volumes in the fit, and no value is given.

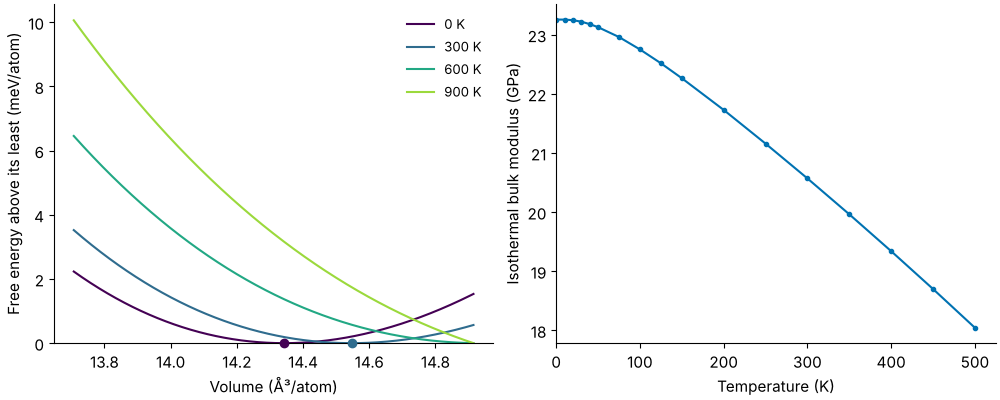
The fitted quasi-harmonic free energy of S4 against volume, each curve measured from its own lowest value, with a dot on each minimum that lies inside the range (left). The bulk modulus is the curvature at the minimum (right).

#### Error bars

The first-order calculation was repeated with a supercell of 1400 atoms, a mesh of 10×10×2 and strains of ±1.0%. Its lowest mode is 0.33 THz. At 300 K the two runs give the following.

| Run | α along a (10⁻⁶/K) | along b | along c | α volume | γ = αBV/Cv | Static B (GPa) | Cp (J/(K mol of atoms)) | Entropy (J/(K mol of atoms)) |
| --- | --- | --- | --- | --- | --- | --- | --- | --- |
| Main | 8.67 | 8.67 | 25.31 | 58.44 | 0.58 | 24.26 | 21.05 | 24.58 |
| Repeated | 8.75 | 8.75 | 25.47 | 58.52 | 0.58 | 24.18 | 21.05 | 24.58 |

The fit over volume was repeated without an outer volume.

| Fit | B (GPa) | α volume (10⁻⁶/K) |
| --- | --- | --- |
| All volumes | 20.57 | 75.11 |
| Without the smallest | 20.13 | 77.07 |
| Without the largest | 21.27 | 69.85 |

| Value | Source | Arithmetic | Change |
| --- | --- | --- | --- |
| Volume expansion, first order (10⁻⁶/K) | supercell, mesh and strain | 58.52 − 58.44 | 0.08 |
| Volume expansion, first order (10⁻⁶/K) | the two theories | 75.11 − 58.44 | 16.67 |
| Volume expansion, quasi-harmonic over volume (10⁻⁶/K) | the two theories | 58.44 − 75.11 | −16.67 |
| Volume expansion, quasi-harmonic over volume (10⁻⁶/K) | the fit's range | 69.85 − 75.11 | −5.26 |
| Grüneisen parameter, αBV/Cv | supercell, mesh and strain | 0.58 − 0.58 | 0.00 |
| Grüneisen parameter, αBV/Cv | the two theories | 16.67 × 0.0100, which is BV/Cv in 10⁶ K | 0.17 |
| Cp (J/(K mol of atoms)) | supercell, mesh and strain | 21.05 − 21.05 | 0.00 |
| Cp (J/(K mol of atoms)) | the expansion's bar | 2 × 16.67/62.80 × 0.23, which is Cp − Cv; 62.80 is the sum of the principal expansions without their signs | 0.12 |
| Vibrational entropy (J/(K mol of atoms)) | supercell, mesh and strain | 24.58 − 24.58 | 0.00 |
| Static bulk modulus (GPa) | supercell, mesh and strain | 24.18 − 24.26 | −0.08 |
| Bulk modulus, quasi-harmonic over volume (GPa) | the fit's range | 21.27 − 20.57 | 0.70 |

A value's bar is the root of the sum of the squares of its changes, and at least one in the last place that is printed.

### The polymorph's values

| At 300 K | Value | Error bar | The bar covers |
| --- | --- | --- | --- |
| Volume expansion, first order (10⁻⁶/K) | 58.4 | ±16.7 | supercell, mesh and strain; the two theories |
| Volume expansion, quasi-harmonic over volume (10⁻⁶/K) | 75.1 | ±17.5 | the two theories; the fit's range |
| Grüneisen parameter, αBV/Cv | 0.58 | ±0.17 | supercell, mesh and strain; the two theories |
| Cp (J/(K mol of atoms)) | 21.05 | ±0.12 | supercell, mesh and strain; the expansion's bar |
| Vibrational entropy (J/(K mol of atoms)) | 24.58 | ±0.01 | supercell, mesh and strain |
| Static bulk modulus (GPa) | 24.3 | ±0.1 | supercell, mesh and strain |
| Bulk modulus, quasi-harmonic over volume (GPa) | 20.6 | ±0.7 | the fit's range |
| Cp (J/(g K)) | 0.525 | ±0.003 | supercell, mesh and strain; the expansion's bar |
| Debye temperature of the hot limit, from the mean square frequency (K) | 613 | not calculated | nothing |

The linear expansion of S4 at 300 K, to first order and in 10⁻⁶/K, is:

| Run | Along a | Along b | Along c | Least principal value | Middle | Greatest |
| --- | --- | --- | --- | --- | --- | --- |
| Main | 8.7 | 8.7 | 25.3 | −2.2 | 29.6 | 31.0 |
| Repeated with other settings | 8.8 | 8.8 | 25.5 | −1.9 | 29.4 | 31.0 |

No bar covers anharmonicity beyond the quasi-harmonic level or the functional's error. For these phonons DFT's structure of S4 was relaxed afresh in the learned potential, which changed it by −0.3% in volume and up to 0.84 Å in an atom's place. The phonons are those of the result, which can differ from the search's structure too. The potential has no spins, so magnetic order, its heat capacity and its coupling to the lattice are left out. No separate long-range electric term is added to the phonons, so the splitting of longitudinal from transverse optical modes is missing at Γ and rough near it. Values above room temperature assume that the phase survives. The electrons' heat capacity is left out.

Relaxed in the learned potential, S4 has the same structure as S1 and S3, with no atom over 0.01 Å from its counterpart. So these values are that one structure's, and can't tell those polymorphs apart.

## Thermal conductivity of the lattice of polymorph S4

The phonons here are calculated in the learned interatomic potential that was used for the structure search.

Phonons carry heat in two ways. Each mode travels as a particle until it is scattered, which gives κ = Σ c·v·v·τ/V from its heat capacity c, group velocity v and lifetime τ. Where branches lie closer together than their widths, heat also passes between them like a wave. That second part, the coherence, comes from the terms of the Green–Kubo formula that join two different branches at one wave vector, each weighted by a Lorentzian of their difference in frequency with the sum of their widths. It is negligible in simple crystals, but its share grows with temperature, and it can dominate in large or soft cells. Both need the modes' widths, and so the cubic part of the energy.

### Polymorph S4

The structure (50 atoms in the primitive cell) is at rest in the potential, and its harmonic constants come from a supercell of 2850 atoms.

#### How anharmonic it is

Six supercells were drawn at each temperature from the harmonic phonons' own distribution of displacements, with zero-point motion and without modes under 0.3 THz. The measure is the rms of the force that the harmonic constants miss, over the rms of the whole force. The test's supercell is smaller than the phonons', and has harmonic constants of its own. Perturbation theory is taken here to be rough where that passes 0.4.

| T (K) | All atoms | O | F | Fe | Pd |
| --- | --- | --- | --- | --- | --- |
| 100 | 0.200 | 0.185 | 0.195 | 0.226 | 0.171 |
| 300 | 0.267 | 0.242 | 0.270 | 0.305 | 0.203 |
| 600 | 0.349 | 0.297 | 0.366 | 0.387 | 0.268 |

#### Third-order force constants

Each atom of the primitive cell was moved by ±0.03 Å along each axis, together with each atom within 5.29 Å of it, in a supercell of 350 atoms. That took 75,240 supercells. From the force F on a third atom, Φ = −[F(+,+) − F(+,−) − F(−,+) + F(−,−)]/(4h²), where h is the step. The constants were kept for the 41,102 ordered sets of three atoms, the first in the primitive cell, that all lie within that range of one another. They should not depend on the order of the three, and averaging over the orders changed them by 0.33%. They should also sum to zero over any one atom, since moving the whole crystal costs nothing. The cut-off breaks that rule slightly, and restoring it changed them by 2.11%.

#### Widths

A mode decays into two others, or merges with one, at a rate given by the golden rule, and its width is that rate over 2π. The sum runs over a mesh of 56 wave vectors, of which 20 are distinct, with tetrahedra for the conservation of energy. Natural isotopes add a width that doesn't depend on temperature. Widths here are full widths in THz, and a lifetime is τ = 1/(2π × width). These are the optical modes at Γ. The rule fails for a mode that is wider than its frequency, and overstates the isotopes' width in a flat branch. No separate long-range electric term is added to the phonons, so the splitting of longitudinal from transverse optical modes is missing at Γ and rough near it.

| Mode | THz | Width at 100 K | 300 K | 600 K | From isotopes | Lifetime at 300 K (ps) |
| --- | --- | --- | --- | --- | --- | --- |
| 4 | 0.74 | 0.0050 | 0.0194 | 0.0401 | 0.0000 | 8.21 |
| 5 | 0.76 | 0.0023 | 0.0089 | 0.0185 | 0.0000 | 17.9 |
| 6 | 0.77 | 0.0024 | 0.0096 | 0.0201 | 0.0000 | 16.5 |
| 7 | 0.87 | 0.0051 | 0.0208 | 0.0433 | 0.0000 | 7.66 |
| 8 | 1.05 | 0.0054 | 0.0219 | 0.0457 | 0.0000 | 7.28 |
| 9 | 1.31 | 0.0028 | 0.0155 | 0.0347 | 0.0000 | 10.3 |
| 10 | 1.48 | 0.0040 | 0.0195 | 0.0421 | 0.0000 | 8.12 |
| 11 | 1.74 | 0.0058 | 0.0263 | 0.0558 | 0.0000 | 6.04 |
| 12 | 1.95 | 0.0176 | 0.0697 | 0.1441 | 0.0001 | 2.28 |
| 13 | 1.99 | 0.0241 | 0.0973 | 0.2021 | 0.0000 | 1.64 |
| 14 | 2.02 | 0.0100 | 0.0448 | 0.0948 | 0.0001 | 3.54 |
| 15 | 2.08 | 0.0155 | 0.0650 | 0.1359 | 0.0000 | 2.45 |
| 16 | 2.18 | 0.0253 | 0.1033 | 0.2155 | 0.0000 | 1.54 |
| 17 | 2.50 | 0.0293 | 0.1197 | 0.2506 | 0.0000 | 1.33 |
| 18 | 2.50 | 0.0257 | 0.1058 | 0.2213 | 0.0001 | 1.50 |
| 19 | 2.67 | 0.0285 | 0.1182 | 0.2495 | 0.0000 | 1.35 |
| 20 | 2.70 | 0.0227 | 0.0954 | 0.1992 | 0.0000 | 1.67 |
| 21 | 2.92 | 0.0243 | 0.1017 | 0.2154 | 0.0000 | 1.56 |
| 22 | 2.94 | 0.0282 | 0.1178 | 0.2488 | 0.0000 | 1.35 |
| 23 | 3.00 | 0.0202 | 0.0897 | 0.1910 | 0.0001 | 1.77 |
| 24 | 3.07 | 0.0230 | 0.0989 | 0.2083 | 0.0001 | 1.61 |
| 25 | 3.30 | 0.0359 | 0.1360 | 0.2823 | 0.0002 | 1.17 |
| 26 | 3.31 | 0.0416 | 0.1466 | 0.3018 | 0.0001 | 1.09 |
| 27 | 3.37 | 0.0079 | 0.0307 | 0.0637 | 0.0029 | 4.73 |
| 28 | 3.38 | 0.0145 | 0.0585 | 0.1227 | 0.0028 | 2.60 |
| 29 | 3.50 | 0.0153 | 0.0593 | 0.1228 | 0.0029 | 2.56 |
| 30 | 3.58 | 0.0145 | 0.0576 | 0.1195 | 0.0035 | 2.60 |
| 31 | 3.62 | 0.0241 | 0.0907 | 0.1877 | 0.0022 | 1.71 |
| 32 | 3.64 | 0.0132 | 0.0475 | 0.0973 | 0.0018 | 3.23 |
| 33 | 3.64 | 0.0113 | 0.0404 | 0.0827 | 0.0025 | 3.71 |
| 34 | 3.65 | 0.0232 | 0.0971 | 0.2039 | 0.0006 | 1.63 |
| 35 | 3.80 | 0.0642 | 0.2117 | 0.4307 | 0.0007 | 0.749 |
| 36 | 3.99 | 0.0157 | 0.0671 | 0.1446 | 0.0025 | 2.29 |
| 37 | 4.11 | 0.0146 | 0.0617 | 0.1330 | 0.0006 | 2.55 |
| 38 | 4.15 | 0.0237 | 0.0976 | 0.2051 | 0.0001 | 1.63 |
| 39 | 4.26 | 0.0309 | 0.1195 | 0.2493 | 0.0003 | 1.33 |
| 40 | 4.47 | 0.0179 | 0.0651 | 0.1342 | 0.0025 | 2.35 |
| 41 | 4.58 | 0.0282 | 0.1001 | 0.2062 | 0.0016 | 1.57 |
| 42 | 4.64 | 0.0412 | 0.1535 | 0.3198 | 0.0001 | 1.04 |
| 43 | 4.82 | 0.0333 | 0.1278 | 0.2666 | 0.0001 | 1.24 |
| 44 | 4.91 | 0.0320 | 0.1210 | 0.2531 | 0.0010 | 1.30 |
| 45 | 5.04 | 0.0375 | 0.1413 | 0.2934 | 0.0002 | 1.12 |
| 46 | 5.10 | 0.0800 | 0.2603 | 0.5347 | 0.0002 | 0.611 |
| 47 | 5.11 | 0.1199 | 0.3599 | 0.7265 | 0.0008 | 0.441 |
| 48 | 5.12 | 0.1034 | 0.3151 | 0.6384 | 0.0001 | 0.505 |
| 49 | 5.14 | 0.0290 | 0.1145 | 0.2393 | 0.0000 | 1.39 |
| 50 | 5.17 | 0.0275 | 0.0968 | 0.2010 | 0.0028 | 1.60 |
| 51 | 5.20 | 0.0375 | 0.1305 | 0.2689 | 0.0014 | 1.21 |
| 52 | 5.49 | 0.0345 | 0.1372 | 0.2967 | 0.0002 | 1.16 |
| 53 | 5.56 | 0.0563 | 0.1936 | 0.4027 | 0.0003 | 0.821 |
| 54 | 5.71 | 0.0390 | 0.1270 | 0.2604 | 0.0002 | 1.25 |
| 55 | 5.75 | 0.0416 | 0.1519 | 0.3173 | 0.0005 | 1.04 |
| 56 | 5.81 | 0.0312 | 0.1086 | 0.2237 | 0.0001 | 1.46 |
| 57 | 5.90 | 0.0294 | 0.1125 | 0.2351 | 0.0003 | 1.41 |
| 58 | 5.94 | 0.0685 | 0.2103 | 0.4260 | 0.0003 | 0.756 |
| 59 | 6.00 | 0.0351 | 0.1328 | 0.2813 | 0.0008 | 1.19 |
| 60 | 6.24 | 0.0506 | 0.1780 | 0.3687 | 0.0004 | 0.892 |
| 61 | 6.27 | 0.0436 | 0.1675 | 0.3543 | 0.0003 | 0.949 |
| 62 | 6.29 | 0.0317 | 0.1315 | 0.2828 | 0.0006 | 1.20 |
| 63 | 6.30 | 0.0474 | 0.1589 | 0.3278 | 0.0008 | 0.997 |
| 64 | 6.38 | 0.0443 | 0.1723 | 0.3665 | 0.0002 | 0.923 |
| 65 | 6.47 | 0.0309 | 0.1265 | 0.2697 | 0.0002 | 1.26 |
| 66 | 6.54 | 0.0427 | 0.1460 | 0.3009 | 0.0006 | 1.09 |
| 67 | 6.67 | 0.0406 | 0.1589 | 0.3362 | 0.0006 | 0.998 |
| 68 | 6.75 | 0.0497 | 0.1678 | 0.3466 | 0.0003 | 0.947 |
| 69 | 6.86 | 0.0447 | 0.1665 | 0.3491 | 0.0001 | 0.955 |
| 70 | 6.88 | 0.0431 | 0.1682 | 0.3555 | 0.0004 | 0.944 |
| 71 | 6.96 | 0.0542 | 0.1939 | 0.4038 | 0.0001 | 0.820 |
| 72 | 7.00 | 0.0505 | 0.1724 | 0.3571 | 0.0005 | 0.921 |
| 73 | 7.15 | 0.0535 | 0.1824 | 0.3801 | 0.0003 | 0.871 |
| 74 | 7.17 | 0.0489 | 0.1646 | 0.3417 | 0.0003 | 0.965 |
| 75 | 7.33 | 0.0551 | 0.1621 | 0.3267 | 0.0040 | 0.958 |
| 76 | 7.46 | 0.0426 | 0.1234 | 0.2479 | 0.0033 | 1.26 |
| 77 | 7.47 | 0.0455 | 0.1301 | 0.2611 | 0.0031 | 1.20 |
| 78 | 7.60 | 0.0738 | 0.2296 | 0.4686 | 0.0003 | 0.692 |
| 79 | 7.69 | 0.0683 | 0.1868 | 0.3734 | 0.0035 | 0.836 |
| 80 | 7.75 | 0.0507 | 0.1638 | 0.3362 | 0.0000 | 0.971 |
| 81 | 7.76 | 0.0491 | 0.1567 | 0.3211 | 0.0000 | 1.02 |
| 82 | 7.90 | 0.0665 | 0.1859 | 0.3725 | 0.0015 | 0.849 |
| 83 | 8.11 | 0.0885 | 0.2671 | 0.5438 | 0.0025 | 0.590 |
| 84 | 8.26 | 0.0838 | 0.2712 | 0.5591 | 0.0001 | 0.587 |
| 85 | 8.43 | 0.0964 | 0.2825 | 0.5738 | 0.0014 | 0.561 |
| 86 | 8.55 | 0.0920 | 0.2695 | 0.5456 | 0.0023 | 0.586 |
| 87 | 8.57 | 0.1019 | 0.3360 | 0.7001 | 0.0004 | 0.473 |
| 88 | 8.58 | 0.0611 | 0.1868 | 0.3819 | 0.0001 | 0.852 |
| 89 | 8.61 | 0.0644 | 0.1975 | 0.4040 | 0.0002 | 0.805 |
| 90 | 8.66 | 0.0971 | 0.2892 | 0.5891 | 0.0001 | 0.550 |
| 91 | 8.67 | 0.1222 | 0.3985 | 0.8287 | 0.0006 | 0.399 |
| 92 | 8.83 | 0.0848 | 0.2567 | 0.5246 | 0.0007 | 0.618 |
| 93 | 8.97 | 0.1169 | 0.3519 | 0.7182 | 0.0004 | 0.452 |
| 94 | 9.01 | 0.1167 | 0.3590 | 0.7380 | 0.0003 | 0.443 |
| 95 | 9.32 | 0.1481 | 0.4054 | 0.8127 | 0.0003 | 0.392 |
| 96 | 9.36 | 0.1037 | 0.3054 | 0.6225 | 0.0004 | 0.520 |
| 97 | 9.43 | 0.1303 | 0.3867 | 0.7902 | 0.0004 | 0.411 |
| 98 | 9.59 | 0.1175 | 0.3498 | 0.7145 | 0.0006 | 0.454 |
| 99 | 9.76 | 0.1221 | 0.3405 | 0.6859 | 0.0002 | 0.467 |
| 100 | 10.17 | 0.1352 | 0.3712 | 0.7501 | 0.0022 | 0.426 |
| 101 | 10.31 | 0.1514 | 0.4171 | 0.8441 | 0.0018 | 0.380 |
| 102 | 10.35 | 0.1383 | 0.3703 | 0.7392 | 0.0014 | 0.428 |
| 103 | 10.40 | 0.1712 | 0.4481 | 0.8935 | 0.0015 | 0.354 |
| 104 | 10.47 | 0.1561 | 0.4215 | 0.8439 | 0.0015 | 0.376 |
| 105 | 10.54 | 0.1396 | 0.3758 | 0.7527 | 0.0015 | 0.422 |
| 106 | 10.94 | 0.1611 | 0.4058 | 0.8019 | 0.0010 | 0.391 |
| 107 | 11.05 | 0.1226 | 0.3166 | 0.6304 | 0.0009 | 0.501 |
| 108 | 11.07 | 0.1368 | 0.3797 | 0.7639 | 0.0013 | 0.418 |
| 109 | 11.08 | 0.1269 | 0.3433 | 0.6883 | 0.0017 | 0.461 |
| 110 | 11.27 | 0.1319 | 0.3346 | 0.6629 | 0.0027 | 0.472 |
| 111 | 12.86 | 0.1238 | 0.3580 | 0.7290 | 0.0001 | 0.444 |
| 112 | 12.93 | 0.1232 | 0.3464 | 0.7019 | 0.0001 | 0.459 |
| 113 | 13.18 | 0.1408 | 0.4217 | 0.8659 | 0.0001 | 0.377 |
| 114 | 13.25 | 0.1365 | 0.4121 | 0.8488 | 0.0001 | 0.386 |
| 115 | 13.39 | 0.0305 | 0.0910 | 0.1864 | 0.0001 | 1.75 |
| 116 | 13.39 | 0.0331 | 0.0957 | 0.1951 | 0.0001 | 1.66 |
| 117 | 13.45 | 0.0818 | 0.2773 | 0.5843 | 0.0005 | 0.573 |
| 118 | 13.49 | 0.0902 | 0.2848 | 0.5936 | 0.0014 | 0.556 |
| 119 | 13.76 | 0.1533 | 0.4064 | 0.8161 | 0.0005 | 0.391 |
| 120 | 13.78 | 0.1552 | 0.4226 | 0.8537 | 0.0004 | 0.376 |
| 121 | 13.95 | 0.1590 | 0.4070 | 0.8115 | 0.0003 | 0.391 |
| 122 | 14.01 | 0.1361 | 0.3418 | 0.6789 | 0.0006 | 0.465 |
| 123 | 14.49 | 0.1392 | 0.3162 | 0.6147 | 0.0006 | 0.502 |
| 124 | 14.60 | 0.1543 | 0.3470 | 0.6735 | 0.0003 | 0.458 |
| 125 | 14.63 | 0.1528 | 0.3717 | 0.7334 | 0.0012 | 0.427 |
| 126 | 14.84 | 0.1385 | 0.3214 | 0.6278 | 0.0022 | 0.492 |
| 127 | 14.91 | 0.1765 | 0.4109 | 0.8028 | 0.0011 | 0.386 |
| 128 | 15.05 | 0.0335 | 0.0852 | 0.1692 | 0.0041 | 1.78 |
| 129 | 15.08 | 0.0363 | 0.0942 | 0.1876 | 0.0112 | 1.51 |
| 130 | 15.21 | 0.1469 | 0.3269 | 0.6320 | 0.0006 | 0.486 |
| 131 | 15.26 | 0.0804 | 0.1718 | 0.3295 | 0.0023 | 0.914 |
| 132 | 15.34 | 0.0725 | 0.1687 | 0.3294 | 0.0014 | 0.936 |
| 133 | 15.68 | 0.1263 | 0.2731 | 0.5249 | 0.0012 | 0.580 |
| 134 | 15.69 | 0.1065 | 0.2389 | 0.4631 | 0.0010 | 0.663 |
| 135 | 15.77 | 0.1292 | 0.2998 | 0.5858 | 0.0004 | 0.530 |
| 136 | 15.79 | 0.1850 | 0.4064 | 0.7846 | 0.0003 | 0.391 |
| 137 | 15.84 | 0.1298 | 0.3149 | 0.6201 | 0.0005 | 0.505 |
| 138 | 15.88 | 0.1012 | 0.2523 | 0.4992 | 0.0003 | 0.630 |
| 139 | 15.99 | 0.1772 | 0.3931 | 0.7584 | 0.0008 | 0.404 |
| 140 | 16.03 | 0.1606 | 0.3543 | 0.6827 | 0.0007 | 0.448 |
| 141 | 17.63 | 0.3024 | 0.6196 | 1.1677 | 0.0000 | 0.257 |
| 142 | 17.78 | 0.3027 | 0.5848 | 1.0880 | 0.0003 | 0.272 |
| 143 | 18.67 | 0.4531 | 0.8299 | 1.5236 | 0.0012 | 0.191 |
| 144 | 18.78 | 0.4989 | 0.9075 | 1.6632 | 0.0000 | 0.175 |
| 145 | 18.91 | 0.2816 | 0.5170 | 0.9490 | 0.0003 | 0.308 |
| 146 | 19.05 | 0.3093 | 0.5527 | 1.0090 | 0.0000 | 0.288 |
| 147 | 19.05 | 0.3320 | 0.5973 | 1.0912 | 0.0000 | 0.266 |
| 148 | 19.11 | 0.3387 | 0.6068 | 1.1075 | 0.0062 | 0.260 |
| 149 | 19.93 | 0.2052 | 0.3553 | 0.6426 | 0.0014 | 0.446 |
| 150 | 19.94 | 0.2412 | 0.4101 | 0.7391 | 0.0000 | 0.388 |

Over the whole mesh at 300 K, with the branches numbered by frequency and the means weighted by heat capacity:

| Branch | Mean THz | Heat capacity (kJ/(m³ K)) | Mean speed (km/s) | Mean width (THz) | Particle conductivity (mW/(m K)) |
| --- | --- | --- | --- | --- | --- |
| 1 | 1.37 | 19.0 | 1.224 | 0.0301 | 177.1 |
| 2 | 1.45 | 19.0 | 1.245 | 0.0316 | 110.7 |
| 3 | 1.62 | 19.0 | 1.344 | 0.0319 | 97.2 |
| 4 | 1.68 | 19.3 | 1.454 | 0.0282 | 119.9 |
| 5 | 1.79 | 19.3 | 1.142 | 0.0362 | 59.3 |
| 6 | 1.88 | 19.3 | 1.118 | 0.0349 | 66.2 |
| 7 | 1.98 | 19.3 | 1.307 | 0.0439 | 96.7 |
| 8 | 2.08 | 19.3 | 1.171 | 0.0435 | 42.5 |
| 9 | 2.20 | 19.2 | 1.016 | 0.0541 | 37.2 |
| 10 | 2.28 | 19.2 | 1.102 | 0.0536 | 30.0 |
| 11 | 2.41 | 19.2 | 1.069 | 0.0537 | 29.6 |
| 12 | 2.50 | 19.2 | 0.988 | 0.0562 | 25.1 |
| 13 | 2.60 | 19.2 | 0.847 | 0.0640 | 15.5 |
| 14 | 2.68 | 19.1 | 0.855 | 0.0643 | 16.4 |
| 15 | 2.76 | 19.1 | 1.040 | 0.0718 | 21.2 |
| 16 | 2.83 | 19.1 | 0.793 | 0.0761 | 11.3 |
| 17 | 2.94 | 19.1 | 0.758 | 0.0757 | 10.5 |
| 18 | 3.00 | 19.1 | 0.660 | 0.0746 | 7.7 |
| 19 | 3.07 | 19.1 | 0.735 | 0.0714 | 11.2 |
| 20 | 3.13 | 19.0 | 0.744 | 0.0828 | 8.2 |
| 21 | 3.23 | 19.0 | 0.607 | 0.0784 | 6.4 |
| 22 | 3.29 | 19.0 | 0.660 | 0.0774 | 7.2 |
| 23 | 3.36 | 19.0 | 0.561 | 0.0687 | 5.6 |
| 24 | 3.42 | 19.0 | 0.556 | 0.0769 | 5.3 |
| 25 | 3.48 | 18.9 | 0.479 | 0.0765 | 4.3 |
| 26 | 3.55 | 18.9 | 0.497 | 0.0670 | 6.5 |
| 27 | 3.62 | 18.9 | 0.383 | 0.0734 | 2.8 |
| 28 | 3.67 | 18.9 | 0.598 | 0.0776 | 6.2 |
| 29 | 3.73 | 18.9 | 0.591 | 0.0721 | 6.4 |
| 30 | 3.79 | 18.9 | 0.570 | 0.0841 | 5.3 |
| 31 | 3.84 | 18.8 | 0.558 | 0.0956 | 3.8 |
| 32 | 3.91 | 18.8 | 0.728 | 0.0865 | 8.1 |
| 33 | 3.98 | 18.8 | 0.834 | 0.0908 | 9.5 |
| 34 | 4.04 | 18.8 | 0.687 | 0.0938 | 7.4 |
| 35 | 4.11 | 18.8 | 0.756 | 0.1027 | 7.3 |
| 36 | 4.19 | 18.7 | 0.623 | 0.0959 | 5.0 |
| 37 | 4.28 | 18.7 | 0.580 | 0.1011 | 4.0 |
| 38 | 4.37 | 18.7 | 0.585 | 0.1103 | 3.6 |
| 39 | 4.46 | 18.6 | 0.478 | 0.1055 | 2.9 |
| 40 | 4.54 | 18.6 | 0.756 | 0.0952 | 7.5 |
| 41 | 4.63 | 18.6 | 0.428 | 0.1109 | 2.2 |
| 42 | 4.71 | 18.5 | 0.510 | 0.1198 | 3.2 |
| 43 | 4.79 | 18.5 | 0.623 | 0.1218 | 4.9 |
| 44 | 4.88 | 18.5 | 0.481 | 0.1390 | 2.4 |
| 45 | 4.95 | 18.5 | 0.468 | 0.1384 | 2.1 |
| 46 | 4.99 | 18.4 | 0.513 | 0.1361 | 2.9 |
| 47 | 5.07 | 18.4 | 0.595 | 0.1388 | 3.3 |
| 48 | 5.14 | 18.4 | 0.591 | 0.1417 | 4.2 |
| 49 | 5.21 | 18.4 | 0.412 | 0.1507 | 1.6 |
| 50 | 5.28 | 18.3 | 0.498 | 0.1558 | 2.6 |
| 51 | 5.37 | 18.3 | 0.646 | 0.1487 | 3.6 |
| 52 | 5.46 | 18.3 | 0.473 | 0.1443 | 2.0 |
| 53 | 5.53 | 18.2 | 0.467 | 0.1454 | 2.1 |
| 54 | 5.60 | 18.2 | 0.447 | 0.1402 | 2.1 |
| 55 | 5.65 | 18.2 | 0.514 | 0.1363 | 2.2 |
| 56 | 5.72 | 18.1 | 0.447 | 0.1416 | 1.8 |
| 57 | 5.79 | 18.1 | 0.504 | 0.1459 | 2.2 |
| 58 | 5.86 | 18.1 | 0.459 | 0.1453 | 2.1 |
| 59 | 5.91 | 18.1 | 0.459 | 0.1405 | 2.1 |
| 60 | 5.99 | 18.0 | 0.461 | 0.1534 | 1.6 |
| 61 | 6.06 | 18.0 | 0.489 | 0.1456 | 1.9 |
| 62 | 6.11 | 18.0 | 0.492 | 0.1507 | 2.0 |
| 63 | 6.17 | 17.9 | 0.590 | 0.1550 | 2.5 |
| 64 | 6.23 | 17.9 | 0.441 | 0.1502 | 1.6 |
| 65 | 6.31 | 17.9 | 0.518 | 0.1562 | 2.0 |
| 66 | 6.39 | 17.8 | 0.612 | 0.1569 | 2.9 |
| 67 | 6.46 | 17.8 | 0.540 | 0.1580 | 2.1 |
| 68 | 6.51 | 17.8 | 0.630 | 0.1640 | 2.9 |
| 69 | 6.56 | 17.7 | 0.520 | 0.1611 | 2.2 |
| 70 | 6.61 | 17.7 | 0.598 | 0.1642 | 2.6 |
| 71 | 6.68 | 17.7 | 0.479 | 0.1652 | 2.0 |
| 72 | 6.73 | 17.7 | 0.556 | 0.1721 | 2.3 |
| 73 | 6.83 | 17.6 | 0.578 | 0.1675 | 2.3 |
| 74 | 6.87 | 17.6 | 0.630 | 0.1720 | 2.8 |
| 75 | 6.96 | 17.5 | 0.727 | 0.1672 | 4.0 |
| 76 | 7.03 | 17.5 | 0.749 | 0.1651 | 3.9 |
| 77 | 7.10 | 17.5 | 0.707 | 0.1644 | 3.5 |
| 78 | 7.17 | 17.4 | 0.781 | 0.1697 | 4.0 |
| 79 | 7.27 | 17.4 | 0.868 | 0.1831 | 5.0 |
| 80 | 7.33 | 17.4 | 0.645 | 0.1819 | 2.7 |
| 81 | 7.41 | 17.3 | 0.765 | 0.1960 | 3.2 |
| 82 | 7.49 | 17.3 | 0.724 | 0.2116 | 2.7 |
| 83 | 7.59 | 17.2 | 0.738 | 0.2173 | 3.1 |
| 84 | 7.68 | 17.2 | 0.965 | 0.2303 | 4.6 |
| 85 | 7.79 | 17.1 | 0.919 | 0.2250 | 4.0 |
| 86 | 7.96 | 17.0 | 0.788 | 0.2453 | 3.2 |
| 87 | 8.07 | 16.9 | 0.844 | 0.2539 | 2.9 |
| 88 | 8.20 | 16.9 | 0.823 | 0.2464 | 3.1 |
| 89 | 8.38 | 16.8 | 0.592 | 0.2526 | 1.6 |
| 90 | 8.46 | 16.7 | 0.689 | 0.2728 | 2.2 |
| 91 | 8.54 | 16.7 | 0.595 | 0.2785 | 1.6 |
| 92 | 8.66 | 16.6 | 0.416 | 0.2953 | 0.7 |
| 93 | 8.81 | 16.5 | 0.740 | 0.3376 | 1.9 |
| 94 | 8.96 | 16.4 | 0.640 | 0.3347 | 1.6 |
| 95 | 9.15 | 16.3 | 0.900 | 0.3308 | 3.2 |
| 96 | 9.49 | 16.1 | 1.117 | 0.3588 | 4.5 |
| 97 | 9.83 | 15.9 | 0.835 | 0.3639 | 2.2 |
| 98 | 9.97 | 15.8 | 0.682 | 0.3744 | 1.5 |
| 99 | 10.17 | 15.7 | 0.707 | 0.3545 | 1.9 |
| 100 | 10.33 | 15.6 | 0.832 | 0.3725 | 2.7 |
| 101 | 10.46 | 15.5 | 1.265 | 0.3775 | 5.4 |
| 102 | 10.64 | 15.4 | 1.334 | 0.3688 | 6.1 |
| 103 | 10.87 | 15.2 | 1.572 | 0.3832 | 7.2 |
| 104 | 11.10 | 15.0 | 0.847 | 0.3900 | 1.8 |
| 105 | 11.21 | 15.0 | 1.268 | 0.3850 | 5.0 |
| 106 | 11.36 | 14.9 | 0.921 | 0.3811 | 2.5 |
| 107 | 11.50 | 14.8 | 0.908 | 0.4031 | 1.9 |
| 108 | 11.58 | 14.7 | 0.744 | 0.3952 | 1.3 |
| 109 | 11.86 | 14.5 | 1.361 | 0.4074 | 4.5 |
| 110 | 11.95 | 14.5 | 1.057 | 0.3919 | 2.5 |
| 111 | 12.86 | 13.8 | 0.190 | 0.3300 | 0.1 |
| 112 | 12.89 | 13.8 | 0.241 | 0.3263 | 0.2 |
| 113 | 13.32 | 13.5 | 0.435 | 0.3924 | 0.5 |
| 114 | 13.47 | 13.4 | 0.363 | 0.4029 | 0.3 |
| 115 | 13.72 | 13.2 | 0.587 | 0.2461 | 1.5 |
| 116 | 13.76 | 13.2 | 0.576 | 0.1911 | 1.9 |
| 117 | 13.81 | 13.1 | 0.556 | 0.2596 | 1.5 |
| 118 | 13.88 | 13.1 | 0.570 | 0.2727 | 1.1 |
| 119 | 13.95 | 13.0 | 0.545 | 0.2807 | 1.2 |
| 120 | 14.03 | 13.0 | 0.643 | 0.2762 | 1.6 |
| 121 | 14.22 | 12.8 | 0.563 | 0.3338 | 0.9 |
| 122 | 14.31 | 12.8 | 0.595 | 0.3466 | 0.9 |
| 123 | 14.49 | 12.7 | 0.560 | 0.3318 | 0.8 |
| 124 | 14.59 | 12.6 | 0.402 | 0.3576 | 0.4 |
| 125 | 14.71 | 12.5 | 0.485 | 0.2188 | 0.9 |
| 126 | 14.78 | 12.4 | 0.428 | 0.1807 | 0.9 |
| 127 | 14.86 | 12.4 | 0.386 | 0.2121 | 0.7 |
| 128 | 14.96 | 12.3 | 0.449 | 0.1849 | 0.9 |
| 129 | 15.08 | 12.2 | 0.466 | 0.2551 | 0.8 |
| 130 | 15.16 | 12.2 | 0.367 | 0.2459 | 0.5 |
| 131 | 15.25 | 12.1 | 0.414 | 0.3139 | 0.4 |
| 132 | 15.36 | 12.0 | 0.385 | 0.3175 | 0.4 |
| 133 | 15.49 | 11.9 | 0.322 | 0.3116 | 0.3 |
| 134 | 15.52 | 11.9 | 0.309 | 0.3007 | 0.2 |
| 135 | 15.62 | 11.8 | 0.244 | 0.3401 | 0.1 |
| 136 | 15.66 | 11.8 | 0.268 | 0.3375 | 0.2 |
| 137 | 15.78 | 11.7 | 0.257 | 0.3544 | 0.2 |
| 138 | 15.89 | 11.6 | 0.207 | 0.3738 | 0.1 |
| 139 | 15.98 | 11.6 | 0.152 | 0.3719 | 0.1 |
| 140 | 16.03 | 11.6 | 0.119 | 0.3663 | 0.0 |
| 141 | 17.84 | 10.3 | 0.398 | 0.7100 | 0.2 |
| 142 | 17.99 | 10.2 | 0.388 | 0.7238 | 0.2 |
| 143 | 18.49 | 9.8 | 0.530 | 0.6942 | 0.3 |
| 144 | 18.55 | 9.8 | 0.619 | 0.7681 | 0.4 |
| 145 | 18.77 | 9.6 | 0.447 | 0.6937 | 0.2 |
| 146 | 18.81 | 9.6 | 0.526 | 0.7329 | 0.2 |
| 147 | 19.17 | 9.4 | 0.242 | 0.4844 | 0.1 |
| 148 | 19.19 | 9.4 | 0.201 | 0.5217 | 0.1 |
| 149 | 19.66 | 9.0 | 0.464 | 0.4147 | 0.3 |
| 150 | 19.66 | 9.0 | 0.456 | 0.4160 | 0.3 |

The heat capacity comes to 2.43 MJ/(m³ K), and the last column to 1.33 W/(m K). The mean mode moves at 0.67 km/s and has a width of 0.20 THz, against a mean spacing between branches of 19.93/150 = 0.13 THz. Weighted by the particle conductivity, the median speed is 1.68 km/s, the median lifetime 4.9 ps and the median mean free path 7.7 nm.

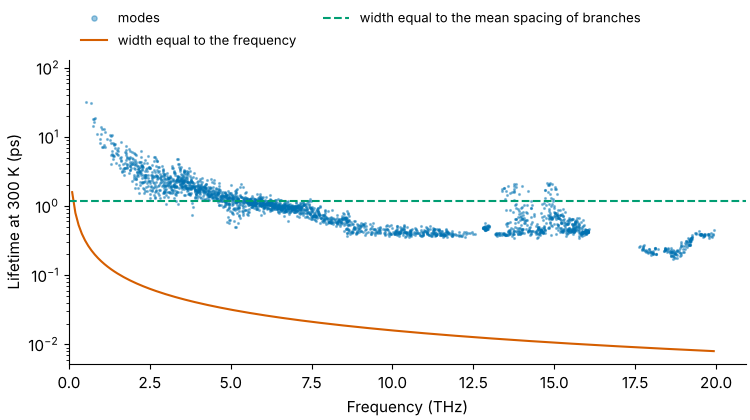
The lifetimes at 300 K of 2,500 modes of S4, picked at random from the mesh's distinct wave vectors. Modes below the dashed line overlap their neighbours, as do some above it where branches crowd. Below the solid line a mode would hardly oscillate, and none of those drawn lies there.

#### The conductivity

Conductivities are in W/(m K). x, y and z are the Cartesian axes in which the conventional cell's unit vectors are a = (1.000, 0.012, 0.006), b = (0.451, 0.893, 0.007), c = (0.090, 0.055, 0.994).

| T (K) | xx | yy | zz | yz | xz | xy | Mean as particles | Mean between branches | Mean in total | Width ÷ frequency, capped at 100%, mean by heat capacity |
| --- | --- | --- | --- | --- | --- | --- | --- | --- | --- | --- |
| 50 | 19.799 | 17.249 | 2.089 | 0.143 | 0.202 | 2.603 | 12.980 | 0.066 | 13.046 | 0.2% |
| 100 | 7.055 | 6.272 | 1.151 | 0.007 | 0.001 | 0.800 | 4.549 | 0.277 | 4.826 | 0.7% |
| 150 | 4.589 | 4.105 | 1.024 | −0.044 | −0.077 | 0.494 | 2.789 | 0.450 | 3.239 | 1.2% |
| 200 | 3.587 | 3.215 | 0.994 | −0.069 | −0.115 | 0.379 | 2.032 | 0.567 | 2.599 | 1.6% |
| 300 | 2.685 | 2.416 | 0.975 | −0.086 | −0.140 | 0.276 | 1.328 | 0.697 | 2.025 | 2.6% |
| 400 | 2.254 | 2.036 | 0.962 | −0.087 | −0.142 | 0.223 | 0.989 | 0.761 | 1.751 | 3.4% |
| 500 | 1.996 | 1.811 | 0.951 | −0.085 | −0.138 | 0.189 | 0.789 | 0.796 | 1.586 | 4.3% |
| 600 | 1.821 | 1.660 | 0.941 | −0.082 | −0.132 | 0.165 | 0.657 | 0.817 | 1.474 | 5.2% |
| 750 | 1.642 | 1.506 | 0.928 | −0.076 | −0.123 | 0.140 | 0.525 | 0.834 | 1.359 | 6.5% |
| 900 | 1.519 | 1.400 | 0.916 | −0.071 | −0.115 | 0.122 | 0.437 | 0.841 | 1.278 | 7.8% |

At 300 K the principal values are 0.961, 2.24 and 2.87, and the terms between branches give 34% of the mean. From 300 to 600 K the mean goes as T to the power −0.46, where particles with a classical heat capacity would give −1. The value at 50 K hangs on few modes, and is the least sure.

With the heat capacity C, the mean conductivity gives the diffusivity κ/C, which sets how fast a change of temperature spreads, and the effusivity √(κC), which sets how much heat a surface takes up.

| T (K) | κ (W/(m K)) | C (MJ/(m³ K)) | Diffusivity (mm²/s) | Effusivity (W √s/(m² K)) |
| --- | --- | --- | --- | --- |
| 100 | 4.83 | 1.22 | 3.96 | 2420 |
| 300 | 2.03 | 2.43 | 0.832 | 2220 |
| 600 | 1.47 | 2.77 | 0.532 | 2020 |

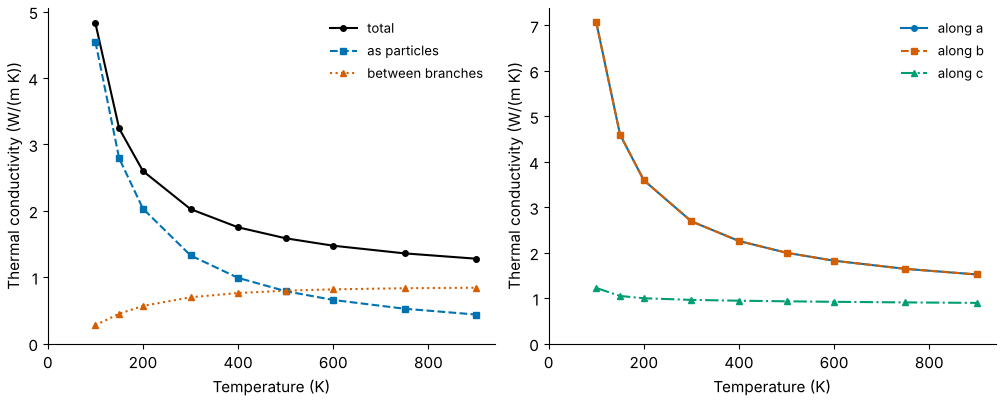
The lattice's thermal conductivity of S4, from the first run (on a mesh, with Lorentzian lines), as the mean over directions with its two parts (left), and in total along the conventional cell's axes (right).

#### Which phonons carry it

| Frequency (THz) | Particle conductivity at 300 K (mW/(m K)) |
| --- | --- |
| 0.00 to 1.00 | 225.3 |
| 1.00 to 1.99 | 525.6 |
| 1.99 to 2.99 | 218.1 |
| 2.99 to 3.99 | 95.2 |
| 3.99 to 4.98 | 61.2 |
| 4.98 to 5.98 | 34.0 |
| 5.98 to 6.98 | 38.1 |
| 6.98 to 7.98 | 35.7 |
| 7.98 to 8.97 | 18.0 |
| 8.97 to 9.97 | 10.6 |
| 9.97 to 10.97 | 23.6 |
| 10.97 to 11.96 | 18.8 |
| 11.96 to 12.96 | 2.3 |
| 12.96 to 13.96 | 7.3 |
| 13.96 to 14.95 | 8.1 |
| 14.95 to 15.95 | 3.9 |
| 15.95 to 16.95 | 0.1 |
| 16.95 to 17.95 | 0.2 |
| 17.95 to 18.94 | 1.2 |
| 18.94 to 19.94 | 0.7 |

| Mean free path up to (nm) | Share of the particle conductivity |
| --- | --- |
| 0.24 | 0.5% |
| 0.48 | 2.8% |
| 0.96 | 11.5% |
| 1.9 | 23.5% |
| 3.9 | 35.0% |
| 7.7 | 50.1% |
| 15 | 66.7% |
| 31 | 84.4% |
| 62 | 94.0% |

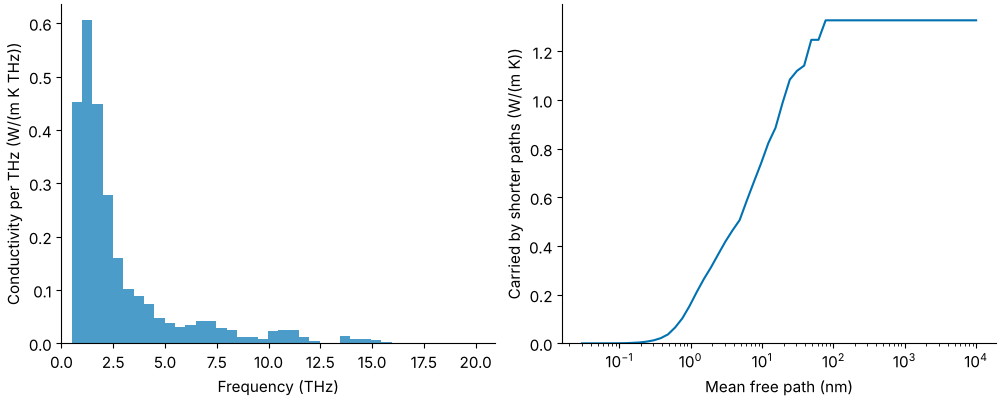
Which phonons of S4 carry the particle part of the conductivity at 300 K, by frequency (left) and accumulated over mean free path (right). Half of it comes from under 1.8 THz, and half from paths shorter than 7.7 nm.

Walls a distance L apart add a rate of about v/L to each mode. This is the mean conductivity with them, taking the terms between branches as unchanged, beside that of an isotopically pure crystal.

| T (K) | Large crystal | L = 10 nm | L = 30 nm | L = 100 nm | L = 1,000 nm | No isotopes |
| --- | --- | --- | --- | --- | --- | --- |
| 100 | 4.83 | 1.48 | 2.32 | 3.33 | 4.54 | 4.88 |
| 300 | 2.03 | 1.45 | 1.69 | 1.87 | 2.01 | 2.03 |
| 600 | 1.47 | 1.27 | 1.37 | 1.43 | 1.47 | 1.48 |

#### Convergence

At 300 K, as means over directions in W/(m K):

| Run | Wave vectors | Range of the constants (Å) | As particles | Between branches | Total |
| --- | --- | --- | --- | --- | --- |
| Main | 56 | 5.29 | 1.328 | 0.697 | 2.025 |
| Coarser mesh | 36 | 5.29 | 1.258 | 0.705 | 1.964 |
| Coarser mesh and shorter range | 36 | 4.34 | 1.162 | 0.712 | 1.874 |

The conductivity of S4 by mesh, at 300 K in W/(m K):

| Run | Wave vectors | Of those, on the line through Γ along the cell's longest repeat | Along that repeat | Along a | Along b | Along c | Mean | Largest share of the particle part in one mode and its images |
| --- | --- | --- | --- | --- | --- | --- | --- | --- |
| Main | 56 | 1 | 0.978 | 2.69 | 2.69 | 0.962 | 2.03 | 3% |
| Second run | 144 | 3 | 1.44 | 2.75 | 2.75 | 1.43 | 2.18 | 3% |

The runs' differences give an error bar on the mean at 300 K. Where the finer mesh gives more, what a mesh misses is taken to go as its spacing.

| Source | Arithmetic | Change (W/(m K)) |
| --- | --- | --- |
| Mesh, carried on to an endless one | (2.025 − 1.964)/(∛(56/36) − 1) | 0.384 |
| Range of the constants | 1.874 − 1.964 | −0.090 |

The root of the sum of their squares is 0.394 W/(m K).

A finite mesh misses the longest sound waves, and relaxation times treat collisions that keep the crystal momentum as if they resisted the flow. Both tend to make the value too low, and leaving out four-phonon scattering and defects makes it too high.

### The polymorph's values

At 300 K the mean is 2.0 ± 0.4 W/(m K). That bar is the mean's alone, and covers the mesh and the range of the third-order constants, but those constants weren't tested against DFT for S4. It doesn't cover the harmonic supercell's size, four-phonon scattering, the shift of frequencies with temperature or defects, which may matter more.

At 300 K S4 conducts 2.69, 2.69 and 0.962 W/(m K) along its conventional axes a, b and c. Half of its particle part comes from mean free paths under 7.7 nm, and grains of 30 nm would bring the mean down to 1.69 W/(m K).



Relaxed in the learned potential, S4 has the same structure as S1 and S3, with no atom over 0.01 Å from its counterpart. So these values are that one structure's, and can't tell those polymorphs apart.

## Inelastic neutron scattering of polymorph S4

The phonons here are calculated in the learned interatomic potential that was used for the structure search.

A neutron that creates a phonon loses that phonon's energy, so the scattering at each momentum transfer Q maps the spectrum. For one mode of angular frequency ω and eigenvector e, the strength is |Σ b·exp(−Q·U·Q/2)·(Q·e)/√m|²·(n + 1)·ħ/(2ω). Σ runs over the primitive cell's N atoms, b is the natural element's coherent scattering length in pymatgen's table, U the atom's mean square displacement, m its mass and n the mode's occupation. The dynamical matrix is taken at Q with the atoms' positions in its phases, so e already holds the phase factor through which the atoms interfere. S(Q, E) is the sum of the strengths in an energy bin, averaged over the directions of Q, and divided by N and by the bin's width. Modes under 0.1 THz are left out.

### Polymorph S4

The phonons are the learned potential's, from a supercell of 3300 atoms. In each of 40 shells of Q, 0.25 1/Å thick, 100 vectors were drawn at random. The table gives S(Q, E) in thousandths of fm² per meV and atom, averaged over ranges of Q in 1/Å. Empty rows are skipped. Below the optical modes the scattering comes from few of the vectors, and is the least sure. Warming fills the low modes, but its thermal factor also weakens every one-phonon line, so the warm spectrum can lie under the cold one at high energies.

| Energy (meV) | 20 K, Q 0 to 2 | 20 K, Q 2 to 4 | 20 K, Q 4 to 6 | 20 K, Q 6 to 8 | 20 K, Q 8 to 10 | 300 K, Q 2 to 10 |
| --- | --- | --- | --- | --- | --- | --- |
| 0.0 to 2.1 | 1.0 | 2.6 | 5.6 | 31.0 | 16.2 | 98.3 |
| 2.1 to 4.3 | 1.4 | 10.7 | 30.8 | 58.9 | 81.9 | 222.1 |
| 4.3 to 6.4 | 2.2 | 20.9 | 57.2 | 118.0 | 133.3 | 265.6 |
| 6.4 to 8.6 | 4.4 | 41.2 | 100.4 | 197.1 | 244.7 | 361.2 |
| 8.6 to 10.7 | 4.3 | 44.1 | 111.2 | 203.8 | 274.3 | 306.3 |
| 10.7 to 12.9 | 3.4 | 42.9 | 104.8 | 201.9 | 270.6 | 248.2 |
| 12.9 to 15.0 | 3.1 | 38.6 | 99.8 | 183.1 | 249.6 | 201.8 |
| 15.0 to 17.1 | 3.2 | 35.6 | 88.1 | 156.9 | 221.7 | 158.5 |
| 17.1 to 19.3 | 2.5 | 25.9 | 68.2 | 121.7 | 165.0 | 108.8 |
| 19.3 to 21.4 | 2.7 | 28.0 | 70.1 | 130.3 | 174.4 | 106.5 |
| 21.4 to 23.6 | 2.9 | 27.8 | 66.7 | 127.3 | 162.0 | 96.3 |
| 23.6 to 25.7 | 3.1 | 28.9 | 65.9 | 130.5 | 175.4 | 95.9 |
| 25.7 to 27.9 | 3.6 | 26.7 | 64.0 | 117.7 | 164.9 | 84.1 |
| 27.9 to 30.0 | 3.4 | 19.9 | 47.3 | 88.5 | 123.4 | 60.5 |
| 30.0 to 32.1 | 2.6 | 14.8 | 36.1 | 67.8 | 99.4 | 45.1 |
| 32.1 to 34.3 | 1.6 | 9.3 | 23.0 | 42.9 | 63.6 | 29.0 |
| 34.3 to 36.4 | 2.3 | 12.5 | 31.3 | 55.2 | 80.8 | 36.6 |
| 36.4 to 38.6 | 0.8 | 6.1 | 16.1 | 29.9 | 43.1 | 20.1 |
| 38.6 to 40.7 | 0.4 | 3.5 | 9.4 | 18.9 | 24.3 | 11.9 |
| 40.7 to 42.9 | 0.9 | 7.4 | 18.6 | 36.7 | 55.8 | 24.5 |
| 42.9 to 45.0 | 0.8 | 5.3 | 15.2 | 27.8 | 40.0 | 18.2 |
| 45.0 to 47.2 | 1.0 | 6.6 | 18.0 | 35.6 | 49.4 | 22.7 |
| 47.2 to 49.3 | 0.8 | 5.8 | 14.1 | 25.5 | 42.0 | 18.0 |
| 49.3 to 51.4 | 0.2 | 2.3 | 5.8 | 9.5 | 16.1 | 6.9 |
| 51.4 to 53.6 | 0.4 | 3.5 | 8.3 | 16.1 | 21.3 | 8.8 |
| 53.6 to 55.7 | 0.3 | 2.9 | 7.9 | 12.9 | 22.8 | 8.5 |
| 55.7 to 57.9 | 1.3 | 9.5 | 26.2 | 41.9 | 67.2 | 27.6 |
| 57.9 to 60.0 | 1.2 | 7.1 | 21.1 | 30.7 | 54.2 | 20.9 |
| 60.0 to 62.2 | 1.7 | 8.8 | 23.7 | 36.6 | 62.3 | 24.1 |
| 62.2 to 64.3 | 1.7 | 8.6 | 22.8 | 35.9 | 60.0 | 23.0 |
| 64.3 to 66.4 | 2.2 | 9.6 | 25.7 | 42.2 | 72.3 | 26.0 |
| 66.4 to 68.6 | 0.0 | 0.0 | 0.0 | 0.1 | 0.1 | 0.0 |
| 72.9 to 75.0 | 0.8 | 2.7 | 7.4 | 11.2 | 19.8 | 7.0 |
| 75.0 to 77.2 | 0.7 | 2.1 | 5.7 | 9.6 | 16.4 | 5.6 |
| 77.2 to 79.3 | 1.3 | 3.6 | 10.4 | 17.8 | 29.8 | 10.7 |
| 79.3 to 81.4 | 0.8 | 3.4 | 9.6 | 16.0 | 25.9 | 10.2 |
| 81.4 to 83.6 | 0.2 | 1.1 | 2.6 | 5.6 | 9.2 | 3.4 |

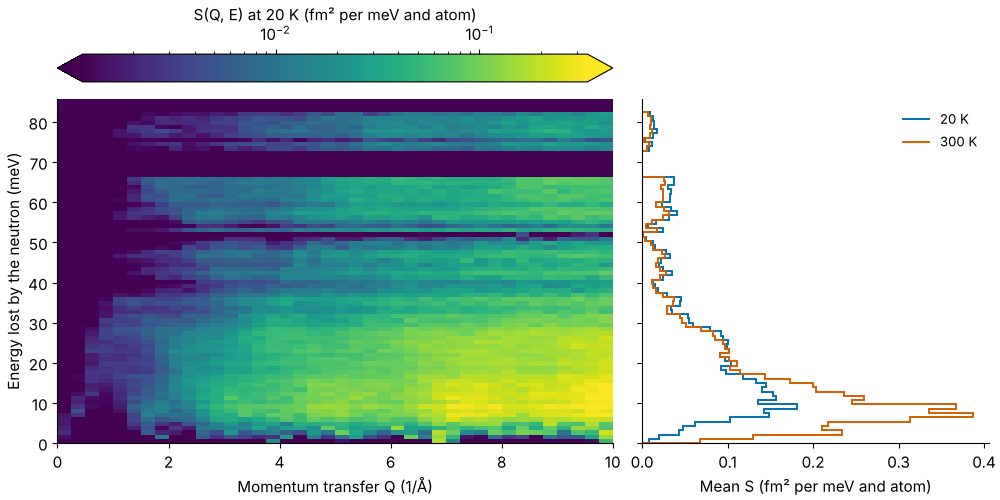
The coherent one-phonon scattering by a powder of S4 at 20 K (left, on a logarithmic scale), and its mean over Q from 2 to 10 1/Å at two temperatures (right). The speckle comes from sampling 100 vectors in each shell of Q.

These are the peaks of the mean spectrum at 20 K. A peak is a bin, 1.07 meV wide, that stands over three combined standard errors above the dip between it and any higher one. The search starts after the first bin that lies wholly above 0.1 THz, and at most the ten highest are listed.

| Energy (meV) | THz | S (fm² per meV and atom) | Standard error of S over ten batches of directions |
| --- | --- | --- | --- |
| 9.1 | 2.20 | 0.1812 | ±0.0050 |
| 11.3 | 2.72 | 0.1565 | ±0.0039 |
| 19.8 | 4.79 | 0.1041 | ±0.0011 |
| 23.0 | 5.57 | 0.1013 | ±0.0015 |
| 35.9 | 8.68 | 0.0457 | ±0.0011 |
| 42.3 | 10.23 | 0.0346 | ±0.0007 |
| 46.6 | 11.27 | 0.0326 | ±0.0010 |
| 53.0 | 12.83 | 0.0240 | ±0.0009 |
| 57.3 | 13.86 | 0.0405 | ±0.0008 |
| 65.9 | 15.94 | 0.0377 | ±0.0006 |

### Limits

The bars cover the sampling alone. Incoherent scattering, absorption, scattering by several phonons and the modes' widths are left out, as is which Q and E an instrument can reach. For these phonons DFT's structure of S4 was relaxed afresh in the learned potential, which changed it by −0.3% in volume and up to 0.84 Å in an atom's place. The phonons are those of the result, which can differ from the search's structure too. No separate long-range electric term is added to the phonons, so the splitting of longitudinal from transverse optical modes is missing at Γ and rough near it. The potential has no spins, and magnetic scattering is left out.

Relaxed in the learned potential, S4 has the same structure as S1 and S3, with no atom over 0.01 Å from its counterpart. So these values are that one structure's, and can't tell those polymorphs apart.

## Powder patterns and thermal motion of polymorph S4

DFT here is VASP in r²SCAN+rVV10.

The phonons here are calculated in the learned interatomic potential that was used for the structure search.

A powder pattern is how a laboratory would recognise the phase. The lines' places follow from the cell by Bragg's law, λ = 2d sin θ, and their strengths from the structure factor F = Σ f·exp(−2π² g·U·g)·exp(2πi g·r), summed over the atoms. Here g is the reciprocal vector of length 1/d, r an atom's place, U its tensor of mean square displacements, and f its scattering strength. For X-rays f starts at the atomic number and falls with sin θ/λ, and for neutrons it's a fixed length, which doesn't grow with the atomic number. Both come from standard tables for neutral, natural atoms. The wavelength is set to λ = 1.5406 Å (copper Kα₁) throughout.

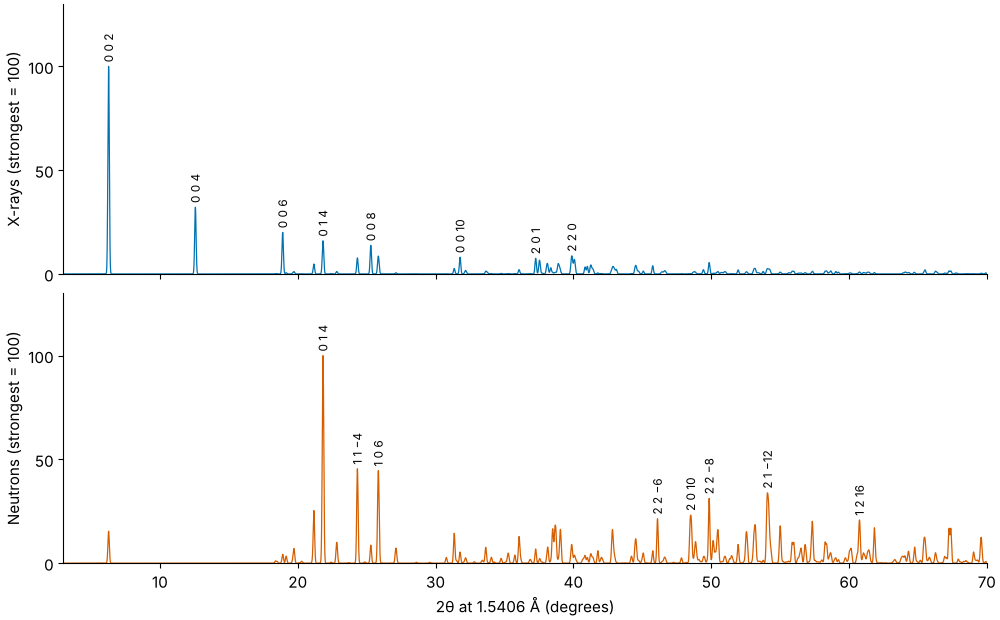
The calculated powder pattern of S4, for X-rays (top) and neutrons (bottom). Lines are given a full width of 0.12°, and some strong peaks are labelled, in the conventional cell of S4, by the reflection that adds the most at their top.

### Polymorph S4

DFT's static cell, in P-1, has a = 5.335, b = 5.335 and c = 27.980 Å, with α = 85.4°, β = 85.3° and γ = 63.9°. The thermal strain comes from the learned potential's phonons in twelve strained cells. To first order it is the elastic compliance times Σ E·γ/V, where E is a mode's energy with its zero-point part, γ its Grüneisen tensor and V the volume. At 300 K that gives 0.35%, 0.35% and 0.95% along a, b and c. The cell then has a = 5.355, b = 5.355 and c = 28.248 Å, with α = 85.8°, β = 85.6° and γ = 64.3°, which is 2.1% larger in volume. The fractional coordinates are left as DFT's.

#### Thermal motion

An atom of mass m has U = Σ E·e·e*/(m·ω²), averaged over the mesh's wave vectors and summed over the branches, where E is a mode's energy with its zero-point part and e the atom's part of its eigenvector. These come from the learned potential's harmonic phonons, on a mesh of 12×12×2. A finite mesh misses a little of the longest waves' motion. At 300 K the distinct sites have the following, in Å², with B = 8π²U for the mean.

| Element and Wyckoff letter | x | y | z | Least U | Middle | Greatest | Mean U | B |
| --- | --- | --- | --- | --- | --- | --- | --- | --- |
| O i | 0.8928 | 0.7863 | 0.2048 | 0.0073 | 0.0092 | 0.0104 | 0.0090 | 0.71 |
| O i | 0.7818 | 0.8862 | 0.7046 | 0.0073 | 0.0092 | 0.0104 | 0.0090 | 0.71 |
| F i | 0.7994 | 0.4191 | 0.0435 | 0.0071 | 0.0179 | 0.0230 | 0.0160 | 1.26 |
| F i | 0.4201 | 0.7944 | 0.5448 | 0.0071 | 0.0179 | 0.0229 | 0.0160 | 1.26 |
| F i | 0.8200 | 0.2233 | 0.5342 | 0.0074 | 0.0158 | 0.0208 | 0.0147 | 1.16 |
| F i | 0.9934 | 0.1314 | 0.3884 | 0.0065 | 0.0209 | 0.0231 | 0.0168 | 1.33 |
| F i | 0.6193 | 0.7550 | 0.9628 | 0.0061 | 0.0166 | 0.0222 | 0.0150 | 1.18 |
| F i | 0.8641 | 0.0179 | 0.1121 | 0.0065 | 0.0209 | 0.0231 | 0.0168 | 1.33 |
| F i | 0.4162 | 0.0696 | 0.6206 | 0.0077 | 0.0193 | 0.0310 | 0.0193 | 1.53 |
| F i | 0.1106 | 0.5785 | 0.3840 | 0.0080 | 0.0168 | 0.0225 | 0.0158 | 1.25 |
| F i | 0.7733 | 0.1818 | 0.9645 | 0.0074 | 0.0158 | 0.0208 | 0.0147 | 1.16 |
| F i | 0.4171 | 0.8991 | 0.1176 | 0.0080 | 0.0168 | 0.0226 | 0.0158 | 1.25 |
| F i | 0.5152 | 0.3915 | 0.3208 | 0.0086 | 0.0124 | 0.0255 | 0.0155 | 1.22 |
| F i | 0.9342 | 0.5716 | 0.8804 | 0.0077 | 0.0193 | 0.0309 | 0.0193 | 1.52 |
| F i | 0.7519 | 0.6252 | 0.4632 | 0.0061 | 0.0166 | 0.0222 | 0.0150 | 1.18 |
| F i | 0.3879 | 0.5090 | 0.8203 | 0.0086 | 0.0124 | 0.0255 | 0.0155 | 1.22 |
| Fe i | 0.2315 | 0.2594 | 0.8541 | 0.0069 | 0.0072 | 0.0088 | 0.0077 | 0.60 |
| Fe i | 0.2689 | 0.2302 | 0.3546 | 0.0069 | 0.0072 | 0.0089 | 0.0077 | 0.60 |
| Fe i | 0.8770 | 0.8659 | 0.9256 | 0.0060 | 0.0070 | 0.0078 | 0.0069 | 0.55 |
| Fe h | 0.5000 | 0.5000 | 0.5000 | 0.0058 | 0.0066 | 0.0074 | 0.0066 | 0.52 |
| Fe i | 0.8696 | 0.8776 | 0.4259 | 0.0060 | 0.0070 | 0.0078 | 0.0069 | 0.55 |
| Fe e | 0.5000 | 0.5000 | 0.0000 | 0.0058 | 0.0066 | 0.0074 | 0.0066 | 0.52 |
| Pd i | 0.0567 | 0.4493 | 0.2500 | 0.0053 | 0.0068 | 0.0099 | 0.0073 | 0.58 |
| Pd i | 0.4438 | 0.0512 | 0.7498 | 0.0053 | 0.0068 | 0.0099 | 0.0073 | 0.58 |
| Pd i | 0.0565 | 0.9491 | 0.2501 | 0.0051 | 0.0070 | 0.0103 | 0.0074 | 0.59 |
| Pd i | 0.4407 | 0.5540 | 0.7497 | 0.0046 | 0.0069 | 0.0097 | 0.0071 | 0.56 |

| T (K) | Mean U of O | Mean U of F | Mean U of Fe | Mean U of Pd |
| --- | --- | --- | --- | --- |
| 0 | 0.0029 | 0.0045 | 0.0016 | 0.0013 |
| 100 | 0.0043 | 0.0069 | 0.0029 | 0.0027 |
| 200 | 0.0065 | 0.0113 | 0.0050 | 0.0050 |
| 300 | 0.0090 | 0.0161 | 0.0072 | 0.0073 |
| 400 | 0.0115 | 0.0211 | 0.0094 | 0.0097 |
| 600 | 0.0168 | 0.0313 | 0.0140 | 0.0144 |
| 900 | 0.0249 | 0.0466 | 0.0209 | 0.0215 |

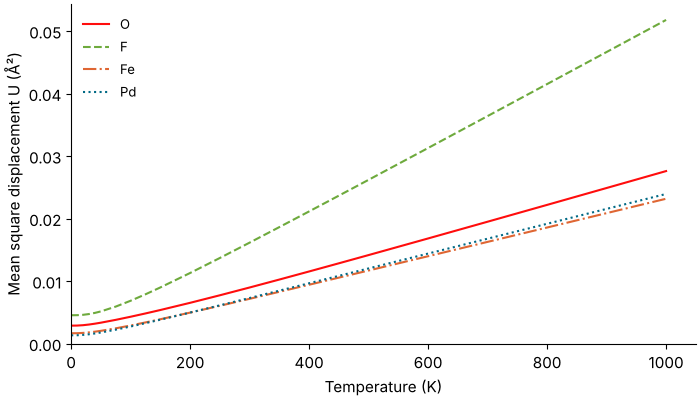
The harmonic mean square displacement along one direction in S4, averaged over directions and over each element's atoms. What remains at 0 K is zero-point motion.

#### The strongest X-ray line, worked through

For 0 0 2, d = 14.0683 Å, so 2θ = 6.28° and sin θ/λ = 0.0355 per Å. Each element's sum is over its atoms in the calculated cell of 50, and holds their phases and thermal factors.

| Element | f (electrons) | Sum, real part | Imaginary part |
| --- | --- | --- | --- |
| O | 7.90 | −3.366 | 0.000 |
| F | 8.91 | 9.372 | 0.000 |
| Fe | 25.64 | 3.351 | 0.000 |
| Pd | 45.61 | −7.992 | 0.000 |

Adding f times each sum gives |F| = 221.7 electrons. The line's strength is |F|² times the number of equivalent reflections, 2, times the Lorentz and polarisation factor (1 + cos²2θ)/(sin²θ·cos θ) = 664.1. Neutrons have the same form without the factor 1 + cos²2θ.

#### Lines

From 2θ = 3.1° to 70°, 281 distinct reflections reach 1% of the strongest for X-rays or for neutrons. These are the 150 strongest. Reflections that overlap are listed apart.

| h k l | d (Å) | 2θ (°) | Equivalents | X-ray F (electrons) | X-ray strength (strongest = 100) | Neutron F (fm) | Neutron strength (strongest = 100) |
| --- | --- | --- | --- | --- | --- | --- | --- |
| 0 0 2 | 14.0683 | 6.28 | 2 | 221.7 | 100.0 | 17.9 | 28.3 |
| 0 0 4 | 7.0341 | 12.57 | 2 | 253.1 | 32.1 | 0.3 | 0.0 |
| 0 0 6 | 4.6894 | 18.91 | 2 | 302.9 | 20.0 | 28.0 | 7.8 |
| 1 0 2 | 4.6302 | 19.15 | 2 | 37.5 | 0.3 | 18.4 | 3.3 |
| 0 1 2 | 4.6259 | 19.17 | 2 | 35.9 | 0.3 | 17.6 | 3.0 |
| 0 1 −2 | 4.4987 | 19.72 | 2 | 52.8 | 0.6 | 26.8 | 6.6 |
| 1 0 −2 | 4.4928 | 19.74 | 2 | 51.3 | 0.5 | 26.0 | 6.2 |
| 1 1 −2 | 4.1925 | 21.17 | 2 | 165.3 | 4.7 | 75.8 | 45.9 |
| 1 0 4 | 4.0705 | 21.82 | 2 | 226.8 | 8.3 | 112.9 | 96.2 |
| 0 1 4 | 4.0639 | 21.85 | 2 | 231.6 | 8.7 | 115.3 | 100.0 |
| 0 1 −4 | 3.8952 | 22.81 | 2 | 65.4 | 0.6 | 37.9 | 10.0 |
| 1 0 −4 | 3.8881 | 22.85 | 2 | 66.5 | 0.7 | 38.4 | 10.2 |
| 1 1 −4 | 3.6554 | 24.33 | 2 | 244.7 | 7.7 | 117.1 | 83.8 |
| 0 0 8 | 3.5171 | 25.30 | 2 | 340.4 | 13.8 | 53.2 | 16.0 |
| 1 0 6 | 3.4469 | 25.83 | 2 | 207.9 | 4.9 | 93.2 | 47.3 |
| 0 1 6 | 3.4406 | 25.87 | 2 | 202.8 | 4.7 | 90.4 | 44.4 |
| 0 1 −6 | 3.2878 | 27.10 | 2 | 54.3 | 0.3 | 38.6 | 7.4 |
| 1 0 −6 | 3.2816 | 27.15 | 2 | 56.8 | 0.3 | 39.8 | 7.9 |
| 1 1 8 | 2.9020 | 30.79 | 2 | 21.6 | 0.0 | 35.1 | 4.8 |
| 1 −1 0 | 2.8506 | 31.36 | 2 | 187.6 | 2.7 | 83.8 | 26.5 |
| 0 0 10 | 2.8137 | 31.78 | 2 | 331.6 | 8.1 | 51.8 | 9.9 |
| 1 2 0 | 2.6621 | 33.64 | 2 | 95.3 | 0.6 | 44.8 | 6.6 |
| 2 1 0 | 2.6615 | 33.65 | 2 | 91.9 | 0.5 | 43.0 | 6.1 |
| 1 −1 5 | 2.5452 | 35.23 | 2 | 41.7 | 0.1 | 40.9 | 5.1 |
| −1 1 5 | 2.5407 | 35.30 | 2 | 44.5 | 0.1 | 43.5 | 5.7 |
| 1 2 −3 | 2.5105 | 35.74 | 2 | 45.3 | 0.1 | 33.8 | 3.4 |
| 2 1 −3 | 2.5087 | 35.76 | 2 | 48.8 | 0.1 | 36.7 | 4.0 |
| 1 1 10 | 2.4889 | 36.06 | 2 | 190.7 | 2.0 | 88.3 | 22.7 |
| 2 0 1 | 2.4114 | 37.26 | 2 | 200.2 | 2.1 | 44.0 | 5.3 |
| 0 2 1 | 2.4112 | 37.26 | 2 | 185.5 | 1.8 | 42.3 | 4.9 |
| 0 2 −2 | 2.3583 | 38.13 | 2 | 193.8 | 1.8 | 51.7 | 7.0 |
| 2 0 −2 | 2.3563 | 38.16 | 2 | 180.1 | 1.6 | 50.5 | 6.7 |
| 1 2 −5 | 2.3376 | 38.48 | 2 | 87.9 | 0.4 | 78.6 | 16.0 |
| 2 1 −5 | 2.3355 | 38.52 | 2 | 90.1 | 0.4 | 79.3 | 16.3 |
| 1 −1 7 | 2.3276 | 38.65 | 2 | 107.9 | 0.6 | 96.6 | 23.9 |
| −1 1 7 | 2.3228 | 38.73 | 2 | 107.5 | 0.5 | 95.3 | 23.2 |
| 2 1 7 | 2.3049 | 39.05 | 2 | 90.2 | 0.4 | 73.3 | 13.5 |
| 1 2 7 | 2.3029 | 39.08 | 2 | 87.6 | 0.4 | 73.8 | 13.7 |
| 2 2 2 | 2.2606 | 39.85 | 2 | 308.2 | 4.2 | 59.0 | 8.5 |
| 2 2 0 | 2.2575 | 39.90 | 2 | 321.8 | 4.6 | 64.9 | 10.2 |
| 0 2 −4 | 2.2494 | 40.05 | 2 | 304.5 | 4.1 | 41.0 | 4.1 |
| 2 0 −4 | 2.2464 | 40.11 | 2 | 292.8 | 3.8 | 40.0 | 3.8 |
| 2 2 4 | 2.2072 | 40.85 | 2 | 280.6 | 3.3 | 49.7 | 5.7 |
| 2 2 −2 | 2.1988 | 41.02 | 2 | 294.0 | 3.6 | 46.4 | 5.0 |
| 2 0 6 | 2.1877 | 41.23 | 2 | 238.8 | 2.4 | 45.5 | 4.7 |
| 0 2 6 | 2.1847 | 41.29 | 2 | 252.3 | 2.6 | 46.4 | 4.9 |
| 2 0 −5 | 2.1771 | 41.44 | 2 | 193.6 | 1.5 | 38.4 | 3.3 |
| 1 1 12 | 2.1606 | 41.77 | 2 | 109.7 | 0.5 | 70.2 | 11.0 |
| 0 1 12 | 2.1473 | 42.04 | 2 | 57.2 | 0.1 | 38.6 | 3.3 |
| 2 1 9 | 2.1109 | 42.80 | 2 | 78.2 | 0.2 | 77.2 | 12.7 |
| 1 2 9 | 2.1089 | 42.85 | 2 | 76.1 | 0.2 | 73.3 | 11.5 |
| 2 2 6 | 2.1084 | 42.86 | 2 | 206.0 | 1.6 | 56.7 | 6.9 |
| 0 2 −6 | 2.1055 | 42.92 | 2 | 216.6 | 1.8 | 48.4 | 5.0 |
| 2 0 −6 | 2.1020 | 42.99 | 2 | 208.3 | 1.6 | 46.5 | 4.6 |
| 1 2 −8 | 2.0478 | 44.19 | 2 | 58.6 | 0.1 | 40.4 | 3.3 |
| 2 1 −8 | 2.0457 | 44.24 | 2 | 60.3 | 0.1 | 42.2 | 3.6 |
| 2 0 8 | 2.0353 | 44.48 | 2 | 269.7 | 2.5 | 81.1 | 13.2 |
| 0 2 8 | 2.0319 | 44.56 | 2 | 289.8 | 2.9 | 87.7 | 15.3 |
| 0 0 14 | 2.0098 | 45.07 | 2 | 200.9 | 1.4 | 61.2 | 7.3 |
| 2 2 8 | 1.9813 | 45.76 | 2 | 348.2 | 4.0 | 75.8 | 11.0 |
| 2 2 −6 | 1.9672 | 46.11 | 2 | 2.5 | 0.0 | 144.9 | 39.4 |
| 0 2 −8 | 1.9476 | 46.60 | 2 | 196.9 | 1.2 | 48.6 | 4.4 |
| 2 0 −8 | 1.9441 | 46.69 | 2 | 184.6 | 1.1 | 42.8 | 3.4 |
| 1 1 14 | 1.8996 | 47.84 | 2 | 70.7 | 0.1 | 51.3 | 4.6 |
| 2 0 10 | 1.8765 | 48.47 | 2 | 57.6 | 0.1 | 137.1 | 32.5 |
| 0 2 10 | 1.8732 | 48.56 | 2 | 45.2 | 0.1 | 135.0 | 31.4 |
| 1 2 −10 | 1.8632 | 48.84 | 2 | 97.3 | 0.3 | 76.1 | 9.9 |
| 2 1 −10 | 1.8612 | 48.90 | 2 | 101.7 | 0.3 | 79.6 | 10.8 |
| 2 2 10 | 1.8422 | 49.43 | 2 | 271.6 | 2.0 | 50.8 | 4.3 |
| 2 2 −8 | 1.8277 | 49.85 | 2 | 450.4 | 5.5 | 184.3 | 55.9 |
| 1 −2 3 | 1.8187 | 50.12 | 2 | 84.7 | 0.2 | 82.9 | 11.2 |
| −2 1 3 | 1.8170 | 50.17 | 2 | 85.6 | 0.2 | 82.8 | 11.2 |
| 1 −1 12 | 1.8128 | 50.29 | 2 | 111.9 | 0.3 | 73.6 | 8.8 |
| −1 1 12 | 1.8089 | 50.41 | 2 | 118.2 | 0.4 | 76.7 | 9.5 |
| 2 −1 4 | 1.8069 | 50.47 | 2 | 145.8 | 0.6 | 94.8 | 14.5 |
| −1 2 4 | 1.8052 | 50.52 | 2 | 155.2 | 0.6 | 101.0 | 16.4 |
| 1 1 −14 | 1.7785 | 51.33 | 2 | 56.3 | 0.1 | 48.8 | 3.7 |
| 3 1 1 | 1.7739 | 51.47 | 2 | 51.8 | 0.1 | 44.7 | 3.1 |
| 1 3 −1 | 1.7590 | 51.94 | 2 | 45.3 | 0.1 | 57.3 | 5.1 |
| 0 0 16 | 1.7585 | 51.96 | 2 | 274.9 | 1.9 | 64.2 | 6.3 |
| 3 1 −1 | 1.7583 | 51.97 | 2 | 43.1 | 0.0 | 57.1 | 5.0 |
| 2 −1 6 | 1.7408 | 52.53 | 2 | 175.6 | 0.7 | 112.3 | 19.1 |
| −1 2 6 | 1.7384 | 52.61 | 2 | 170.3 | 0.7 | 109.8 | 18.2 |
| 2 0 12 | 1.7234 | 53.10 | 2 | 288.5 | 1.9 | 113.1 | 19.0 |
| 0 2 12 | 1.7203 | 53.20 | 2 | 293.9 | 2.0 | 110.1 | 17.9 |
| 3 2 3 | 1.7195 | 53.23 | 2 | 57.9 | 0.1 | 55.5 | 4.6 |
| 2 3 3 | 1.7193 | 53.23 | 2 | 54.1 | 0.1 | 54.5 | 4.4 |
| 1 2 −12 | 1.6957 | 54.03 | 2 | 207.5 | 1.0 | 137.3 | 27.2 |
| 3 1 6 | 1.6957 | 54.04 | 2 | 128.7 | 0.4 | 61.8 | 5.5 |
| 1 3 6 | 1.6945 | 54.08 | 2 | 131.2 | 0.4 | 62.6 | 5.6 |
| 2 1 −12 | 1.6940 | 54.09 | 2 | 207.6 | 1.0 | 137.2 | 27.1 |
| 2 3 −2 | 1.6921 | 54.16 | 2 | 185.6 | 0.8 | 117.3 | 19.8 |
| 3 2 −2 | 1.6916 | 54.18 | 2 | 181.7 | 0.7 | 113.9 | 18.6 |
| 2 2 −10 | 1.6893 | 54.26 | 2 | 278.0 | 1.7 | 76.0 | 8.3 |
| 3 2 5 | 1.6869 | 54.34 | 2 | 46.2 | 0.0 | 53.0 | 4.0 |
| 2 3 5 | 1.6865 | 54.35 | 2 | 43.6 | 0.0 | 49.7 | 3.5 |
| 2 1 14 | 1.6688 | 54.98 | 2 | 154.8 | 0.5 | 117.0 | 19.2 |
| 1 2 14 | 1.6671 | 55.04 | 2 | 155.1 | 0.5 | 116.8 | 19.1 |
| 1 −1 14 | 1.6443 | 55.87 | 2 | 171.2 | 0.6 | 108.3 | 16.1 |
| −1 1 14 | 1.6409 | 56.00 | 2 | 166.5 | 0.6 | 105.0 | 15.0 |
| 1 −2 8 | 1.6332 | 56.28 | 2 | 114.8 | 0.3 | 53.4 | 3.9 |
| −2 1 8 | 1.6302 | 56.39 | 2 | 121.3 | 0.3 | 57.9 | 4.5 |
| 3 1 8 | 1.6277 | 56.49 | 2 | 109.3 | 0.2 | 67.2 | 6.1 |
| 1 3 8 | 1.6261 | 56.55 | 2 | 105.5 | 0.2 | 64.8 | 5.6 |
| 1 3 −6 | 1.6199 | 56.79 | 2 | 137.9 | 0.4 | 86.6 | 10.0 |
| 3 1 −6 | 1.6182 | 56.85 | 2 | 138.7 | 0.4 | 86.1 | 9.9 |
| 0 3 0 | 1.6071 | 57.28 | 2 | 110.8 | 0.2 | 84.7 | 9.4 |
| 3 0 0 | 1.6067 | 57.30 | 2 | 100.4 | 0.2 | 76.3 | 7.7 |
| 3 0 2 | 1.6053 | 57.35 | 2 | 170.4 | 0.6 | 106.7 | 14.9 |
| 0 3 2 | 1.6050 | 57.36 | 2 | 167.2 | 0.5 | 103.4 | 14.0 |
| 2 0 14 | 1.5822 | 58.27 | 2 | 250.5 | 1.2 | 103.5 | 13.7 |
| 0 2 14 | 1.5794 | 58.38 | 2 | 265.6 | 1.3 | 108.2 | 15.0 |
| 0 2 −13 | 1.5753 | 58.55 | 2 | 165.1 | 0.5 | 48.9 | 3.0 |
| 2 0 −13 | 1.5724 | 58.67 | 2 | 173.9 | 0.6 | 51.1 | 3.3 |
| 2 2 −12 | 1.5588 | 59.23 | 2 | 220.3 | 0.9 | 49.8 | 3.1 |
| 1 −2 10 | 1.5401 | 60.02 | 2 | 103.2 | 0.2 | 61.4 | 4.6 |
| 1 3 −8 | 1.5396 | 60.04 | 2 | 111.7 | 0.2 | 62.8 | 4.8 |
| 3 1 −8 | 1.5377 | 60.13 | 2 | 109.8 | 0.2 | 62.7 | 4.8 |
| −2 1 10 | 1.5370 | 60.15 | 2 | 96.5 | 0.2 | 59.0 | 4.2 |
| 3 2 10 | 1.5275 | 60.57 | 2 | 75.9 | 0.1 | 52.3 | 3.3 |
| 2 3 10 | 1.5267 | 60.60 | 2 | 75.7 | 0.1 | 51.3 | 3.2 |
| 2 1 16 | 1.5238 | 60.73 | 2 | 181.5 | 0.6 | 137.5 | 22.7 |
| 1 2 16 | 1.5224 | 60.79 | 2 | 183.8 | 0.6 | 140.0 | 23.5 |
| 2 0 15 | 1.5168 | 61.04 | 2 | 193.9 | 0.6 | 77.4 | 7.2 |
| 0 2 15 | 1.5141 | 61.16 | 2 | 171.2 | 0.5 | 67.7 | 5.5 |
| 3 3 2 | 1.5107 | 61.31 | 2 | 112.5 | 0.2 | 70.3 | 5.9 |
| 1 0 18 | 1.5088 | 61.40 | 2 | 126.3 | 0.3 | 77.3 | 7.1 |
| 0 1 18 | 1.5072 | 61.47 | 2 | 128.1 | 0.3 | 79.7 | 7.5 |
| 3 3 4 | 1.4991 | 61.84 | 2 | 193.5 | 0.6 | 157.4 | 29.0 |
| 2 0 16 | 1.4550 | 63.93 | 2 | 182.1 | 0.5 | 60.6 | 4.1 |
| 0 2 16 | 1.4525 | 64.06 | 2 | 201.7 | 0.6 | 69.9 | 5.4 |
| 3 2 12 | 1.4477 | 64.29 | 2 | 123.2 | 0.2 | 68.0 | 5.1 |
| 2 3 12 | 1.4468 | 64.34 | 2 | 124.1 | 0.2 | 68.4 | 5.2 |
| 1 1 −18 | 1.4383 | 64.77 | 2 | 140.0 | 0.3 | 104.3 | 11.9 |
| 2 −2 0 | 1.4253 | 65.43 | 2 | 195.0 | 0.6 | 114.6 | 14.2 |
| 2 −2 1 | 1.4236 | 65.51 | 2 | 250.5 | 0.9 | 87.3 | 8.2 |
| −2 2 1 | 1.4233 | 65.53 | 2 | 252.9 | 0.9 | 89.5 | 8.6 |
| 2 −2 3 | 1.4096 | 66.25 | 2 | 225.0 | 0.7 | 67.0 | 4.8 |
| −2 2 3 | 1.4087 | 66.30 | 2 | 229.3 | 0.7 | 70.6 | 5.3 |
| 2 0 17 | 1.3967 | 66.94 | 2 | 166.8 | 0.4 | 67.4 | 4.7 |
| 0 2 17 | 1.3943 | 67.07 | 2 | 153.9 | 0.3 | 66.4 | 4.6 |
| 0 2 −16 | 1.3909 | 67.26 | 2 | 321.5 | 1.4 | 168.1 | 29.4 |
| 2 0 −16 | 1.3885 | 67.39 | 2 | 318.9 | 1.4 | 169.3 | 29.7 |
| 3 3 10 | 1.3789 | 67.93 | 2 | 53.9 | 0.0 | 57.7 | 3.4 |
| 3 −1 1 | 1.3594 | 69.03 | 2 | 53.0 | 0.0 | 59.5 | 3.5 |
| −1 3 1 | 1.3593 | 69.04 | 2 | 58.0 | 0.0 | 66.0 | 4.4 |
| 3 −1 3 | 1.3505 | 69.55 | 2 | 71.7 | 0.1 | 86.3 | 7.4 |
| −1 3 3 | 1.3499 | 69.59 | 2 | 67.3 | 0.1 | 82.8 | 6.8 |
| 1 −3 2 | 1.3498 | 69.59 | 2 | 100.1 | 0.1 | 77.0 | 5.9 |
| −3 1 2 | 1.3491 | 69.64 | 2 | 108.5 | 0.2 | 83.5 | 6.9 |

### Limits

Texture, absorption, anomalous scattering and diffuse scattering are left out. The peaks' angles have no error bar, since the learned potential's relaxed structure is too far from DFT's for their lines to be compared. The neutron pattern is the nuclei's alone, with no magnetic lines. For these phonons DFT's structure of S4 was relaxed afresh in the learned potential, which changed it by −0.3% in volume and up to 0.84 Å in an atom's place. Only the thermal motion and expansion come from the result, which can differ from the search's structure too. No separate long-range electric term is added to the phonons, so the splitting of longitudinal from transverse optical modes is missing at Γ and rough near it. Fluorescence from Fe would raise the background at this wavelength (copper Kα₁).

Relaxed in the learned potential, S4 has the same structure as S1 and S3, with no atom over 0.01 Å from its counterpart. So the thermal motion and expansion here are that one structure's, and can't tell those polymorphs apart.

## Molecular dynamics of Fe5Pd4O2F14, polymorph S4

Classical molecular dynamics in a learned interatomic potential, by velocity Verlet with stochastic rescaling of the velocities and of the cell, which sample the constant-temperature, constant-pressure ensemble. It asks whether the structure survives heat, where it melts, and how its atoms move. The nuclei are classical, which overstates the heat capacity and the expansion of light or stiffly bound atoms near room temperature, and understates their motion. The potential has no explicit electrons or spins. The runs last tens of picoseconds in small boxes, so surviving them shows that nothing happens quickly, and says nothing of slow decomposition.

### The box

Relaxed again in the learned potential, the cell has 50 atoms, with a = 5.374, b = 5.375 and c = 28.392 Å, α = 84.8°, β = 84.9° and γ = 63.5°. Its volume is 14.591 Å³ per atom, 2.5% more than in r²SCAN+rVV10. This is the smallest cell with its shortest edges, and all directions below refer to it.

| Atom | Element | x | y | z |
| --- | --- | --- | --- | --- |
| 1 | O | 0.2004 | 0.1194 | 0.7938 |
| 2 | O | 0.7996 | 0.8806 | 0.2062 |
| 3 | O | 0.1221 | 0.2022 | 0.2938 |
| 4 | O | 0.8779 | 0.7978 | 0.7062 |
| 5 | F | 0.6267 | 0.1944 | 0.9584 |
| 6 | F | 0.1995 | 0.6242 | 0.4573 |
| 7 | F | 0.7420 | 0.1876 | 0.4625 |
| 8 | F | 0.9067 | 0.9896 | 0.6149 |
| 9 | F | 0.2641 | 0.3584 | 0.0353 |
| 10 | F | 0.0035 | 0.0974 | 0.8850 |
| 11 | F | 0.9579 | 0.5710 | 0.3822 |
| 12 | F | 0.4405 | 0.9236 | 0.6155 |
| 13 | F | 0.8088 | 0.2621 | 0.0387 |
| 14 | F | 0.7359 | 0.6416 | 0.9647 |
| 15 | F | 0.9965 | 0.9026 | 0.1150 |
| 16 | F | 0.0700 | 0.5642 | 0.8832 |
| 17 | F | 0.5595 | 0.0764 | 0.3845 |
| 18 | F | 0.5984 | 0.5131 | 0.6804 |
| 19 | F | 0.4367 | 0.0386 | 0.1168 |
| 20 | F | 0.3530 | 0.2680 | 0.5352 |
| 21 | F | 0.1912 | 0.7379 | 0.9613 |
| 22 | F | 0.2580 | 0.8124 | 0.5375 |
| 23 | F | 0.6470 | 0.7320 | 0.4648 |
| 24 | F | 0.5141 | 0.6016 | 0.1805 |
| 25 | F | 0.8005 | 0.3758 | 0.5427 |
| 26 | F | 0.3733 | 0.8056 | 0.0416 |
| 27 | F | 0.9300 | 0.4358 | 0.1168 |
| 28 | F | 0.4859 | 0.3984 | 0.8195 |
| 29 | F | 0.0421 | 0.4290 | 0.6178 |
| 30 | F | 0.0933 | 0.0104 | 0.3851 |
| 31 | F | 0.4016 | 0.4869 | 0.3196 |
| 32 | F | 0.5633 | 0.9614 | 0.8832 |
| 33 | Fe | 0.7456 | 0.7709 | 0.1480 |
| 34 | Fe | 0.2544 | 0.2291 | 0.8520 |
| 35 | Fe | 0.7720 | 0.7408 | 0.6478 |
| 36 | Fe | 0.2280 | 0.2592 | 0.3522 |
| 37 | Fe | 0.1315 | 0.1307 | 0.0753 |
| 38 | Fe | 0.5000 | 0.5000 | 0.5000 |
| 39 | Fe | 0.1301 | 0.1298 | 0.5752 |
| 40 | Fe | 0.8685 | 0.8693 | 0.9247 |
| 41 | Fe | 0.5000 | 0.5000 | 0.0000 |
| 42 | Fe | 0.8699 | 0.8702 | 0.4248 |
| 43 | Pd | 0.5392 | 0.9584 | 0.7501 |
| 44 | Pd | 0.9606 | 0.5415 | 0.2501 |
| 45 | Pd | 0.0394 | 0.4585 | 0.7499 |
| 46 | Pd | 0.4608 | 0.0416 | 0.2499 |
| 47 | Pd | 0.0390 | 0.9587 | 0.7500 |
| 48 | Pd | 0.4597 | 0.5425 | 0.2500 |
| 49 | Pd | 0.9610 | 0.0413 | 0.2500 |
| 50 | Pd | 0.5403 | 0.4575 | 0.7500 |

It was repeated 3×3×1 times, which gives 450 atoms and a box 14.4 Å wide at its narrowest. The time step was 2 fs, set by the lightest atom.

### Heating until it flows

Three independent runs began at 100 K and were heated at 20 K/ps at zero pressure, with the cell free to change size and shape. The first run's table has every element. Each row is a mean over 2 ps. An element's order is the projection of its 20 strongest Bragg amplitudes on those of the crystal at rest, Re Σ F(hkl) F₀(hkl)* / Σ |F₀(hkl)|². Vibration lowers it gently, and melting takes it to 0. Its move is the mean squared shift, in Å², of its atoms' mean positions since two rows before. The order counts as lost from where its mean over the atoms stays under 0.25, which sliding layers or turning groups can bring about too. The box flows from where every element's move stays over 1.5 Å².

| T (K) | Enthalpy (meV/atom) | V (Å³/atom) | O order | F order | Fe order | Pd order | Mean order | O move | F move | Fe move | Pd move |
| --- | --- | --- | --- | --- | --- | --- | --- | --- | --- | --- | --- |
| 120 | 0.0 | 14.536 | 1.00 | 0.93 | 0.99 | 1.00 | 0.96 | 0.00 | 0.00 | 0.00 | 0.00 |
| 160 | 9.0 | 14.480 | 1.01 | 0.88 | 0.98 | 1.02 | 0.93 | 0.03 | 0.05 | 0.00 | 0.03 |
| 200 | 20.4 | 14.480 | 1.01 | 0.86 | 0.98 | 1.03 | 0.92 | 0.04 | 0.07 | 0.00 | 0.04 |
| 240 | 31.0 | 14.568 | 1.01 | 0.88 | 0.98 | 1.02 | 0.93 | 0.00 | 0.00 | 0.00 | 0.00 |
| 280 | 41.7 | 14.519 | 1.01 | 0.87 | 0.98 | 1.02 | 0.93 | 0.00 | 0.01 | 0.00 | 0.00 |
| 320 | 53.5 | 14.540 | 1.01 | 0.86 | 0.97 | 1.02 | 0.92 | 0.00 | 0.00 | 0.00 | 0.00 |
| 360 | 63.4 | 14.576 | 1.00 | 0.86 | 0.97 | 1.01 | 0.92 | 0.01 | 0.01 | 0.00 | 0.00 |
| 400 | 73.3 | 14.628 | 1.00 | 0.87 | 0.97 | 1.01 | 0.92 | 0.01 | 0.02 | 0.00 | 0.01 |
| 440 | 84.2 | 14.764 | 1.00 | 0.90 | 0.97 | 1.01 | 0.94 | 0.00 | 0.13 | 0.01 | 0.00 |
| 480 | 93.3 | 14.745 | 1.00 | 0.89 | 0.97 | 1.01 | 0.93 | 0.01 | 0.15 | 0.02 | 0.00 |
| 520 | 105.0 | 14.789 | 0.99 | 0.89 | 0.97 | 1.00 | 0.93 | 0.00 | 0.05 | 0.00 | 0.00 |
| 560 | 116.6 | 14.812 | 0.99 | 0.89 | 0.97 | 0.99 | 0.93 | 0.00 | 0.04 | 0.00 | 0.00 |
| 600 | 126.8 | 14.739 | 0.99 | 0.87 | 0.96 | 0.99 | 0.92 | 0.00 | 0.05 | 0.00 | 0.00 |
| 640 | 133.4 | 14.833 | 0.99 | 0.88 | 0.96 | 1.00 | 0.93 | 0.00 | 0.02 | 0.00 | 0.00 |
| 680 | 145.9 | 14.814 | 0.99 | 0.87 | 0.96 | 1.00 | 0.92 | 0.00 | 0.02 | 0.00 | 0.00 |
| 720 | 158.0 | 14.873 | 0.99 | 0.86 | 0.96 | 0.99 | 0.91 | 0.00 | 0.01 | 0.00 | 0.00 |
| 760 | 166.4 | 14.811 | 0.99 | 0.85 | 0.95 | 0.99 | 0.91 | 0.00 | 0.04 | 0.00 | 0.00 |
| 800 | 181.0 | 14.868 | 0.99 | 0.83 | 0.94 | 0.99 | 0.89 | 0.00 | 0.02 | 0.00 | 0.00 |
| 840 | 191.7 | 14.799 | 0.98 | 0.82 | 0.94 | 0.97 | 0.88 | 0.00 | 0.01 | 0.00 | 0.00 |
| 880 | 201.5 | 14.793 | 0.98 | 0.82 | 0.94 | 0.97 | 0.88 | 0.00 | 0.02 | 0.00 | 0.00 |
| 920 | 210.6 | 14.910 | 0.98 | 0.82 | 0.94 | 0.97 | 0.88 | 0.00 | 0.03 | 0.00 | 0.00 |
| 960 | 228.2 | 14.955 | 0.97 | 0.82 | 0.93 | 0.97 | 0.88 | 0.00 | 0.01 | 0.00 | 0.00 |
| 1000 | 234.1 | 14.881 | 0.97 | 0.81 | 0.94 | 0.96 | 0.87 | 0.00 | 0.02 | 0.00 | 0.00 |
| 1040 | 254.7 | 14.942 | 0.96 | 0.80 | 0.93 | 0.95 | 0.87 | 0.00 | 0.01 | 0.00 | 0.00 |
| 1080 | 262.1 | 14.910 | 0.96 | 0.78 | 0.92 | 0.95 | 0.85 | 0.00 | 0.01 | 0.00 | 0.00 |
| 1120 | 271.4 | 14.900 | 0.96 | 0.78 | 0.92 | 0.94 | 0.85 | 0.00 | 0.01 | 0.00 | 0.00 |
| 1160 | 276.4 | 14.862 | 0.97 | 0.77 | 0.92 | 0.96 | 0.84 | 0.00 | 0.02 | 0.01 | 0.00 |
| 1200 | 292.6 | 14.934 | 0.96 | 0.76 | 0.91 | 0.95 | 0.83 | 0.00 | 0.01 | 0.00 | 0.00 |
| 1240 | 317.7 | 15.050 | 0.96 | 0.76 | 0.91 | 0.94 | 0.83 | 0.00 | 0.02 | 0.00 | 0.01 |
| 1280 | 321.3 | 15.069 | 0.96 | 0.75 | 0.91 | 0.96 | 0.83 | 0.00 | 0.02 | 0.00 | 0.00 |
| 1320 | 323.0 | 14.968 | 0.96 | 0.75 | 0.90 | 0.94 | 0.83 | 0.00 | 0.01 | 0.00 | 0.01 |
| 1360 | 332.7 | 15.091 | 0.95 | 0.75 | 0.90 | 0.92 | 0.82 | 0.01 | 0.02 | 0.00 | 0.01 |
| 1400 | 359.1 | 14.981 | 0.94 | 0.70 | 0.88 | 0.92 | 0.79 | 0.00 | 0.01 | 0.00 | 0.01 |
| 1440 | 379.2 | 14.988 | 0.93 | 0.68 | 0.87 | 0.89 | 0.77 | 0.01 | 0.03 | 0.00 | 0.01 |
| 1480 | 383.3 | 15.028 | 0.92 | 0.70 | 0.89 | 0.88 | 0.79 | 0.01 | 0.04 | 0.01 | 0.02 |
| 1520 | 391.5 | 14.952 | 0.91 | 0.66 | 0.86 | 0.85 | 0.75 | 0.02 | 0.07 | 0.02 | 0.06 |
| 1560 | 414.9 | 14.987 | 0.89 | 0.64 | 0.83 | 0.80 | 0.72 | 0.02 | 0.04 | 0.03 | 0.14 |
| 1600 | 445.1 | 14.955 | 0.86 | 0.59 | 0.79 | 0.76 | 0.68 | 0.11 | 0.21 | 0.05 | 0.13 |
| 1640 | 446.0 | 14.924 | 0.85 | 0.57 | 0.77 | 0.79 | 0.67 | 0.22 | 0.43 | 0.08 | 0.66 |
| 1680 | 502.4 | 15.017 | 0.74 | 0.43 | 0.60 | 0.62 | 0.52 | 0.28 | 0.58 | 0.28 | 1.30 |
| 1720 | 569.3 | 15.165 | 0.44 | 0.21 | 0.37 | 0.28 | 0.27 | 1.50 | 2.35 | 0.95 | 2.15 |
| 1760 | 622.0 | 15.894 | 0.13 | 0.03 | 0.06 | 0.10 | 0.05 | 4.23 | 9.24 | 4.55 | 6.74 |
| 1800 | 652.9 | 15.966 | 0.04 | 0.01 | 0.01 | 0.09 | 0.03 | 7.29 | 14.76 | 8.67 | 12.99 |
| 1840 | 665.6 | 16.861 | -0.01 | 0.00 | 0.00 | 0.06 | 0.01 | 11.11 | 16.81 | 10.79 | 14.29 |
| 1880 | 695.8 | 16.840 | 0.03 | 0.01 | 0.01 | 0.02 | 0.01 | 10.16 | 19.20 | 11.59 | 16.11 |
| 1920 | 709.6 | 17.371 | 0.01 | 0.01 | 0.01 | 0.03 | 0.01 | 13.99 | 21.32 | 12.73 | 18.73 |

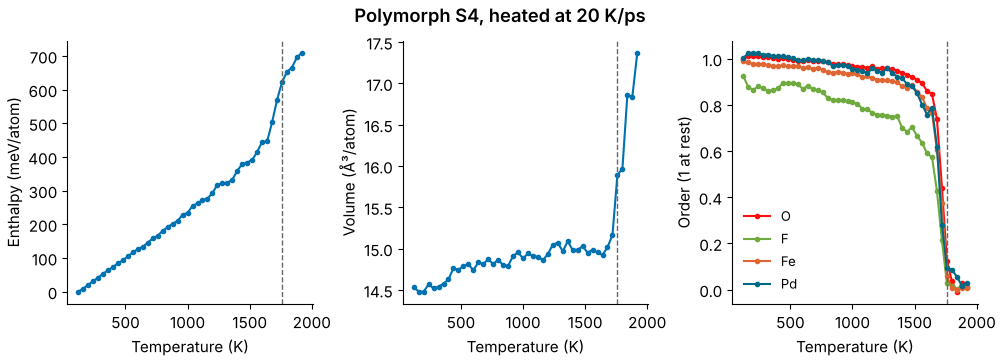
The enthalpy (from the first point), volume and each element's order as polymorph S4 is heated at 20 K/ps in the learned potential. The dashed line, at 1760 K, is where the order's mean over the atoms falls under 0.25 for good.

Heated at 20 K/ps, the crystal lost its order at about 1760 K and flowed from there. A perfect crystal with no surface superheats at this rate, so it would melt below where it flowed.

Another run, with the order's mean over the atoms, and the least move among the elements:

| T (K) | Enthalpy (meV/atom) | V (Å³/atom) | Mean order | Move |
| --- | --- | --- | --- | --- |
| 120 | 0.0 | 14.520 | 0.95 | 0.00 |
| 160 | 9.3 | 14.498 | 0.94 | 0.01 |
| 200 | 21.2 | 14.518 | 0.93 | 0.01 |
| 240 | 30.6 | 14.469 | 0.92 | 0.00 |
| 280 | 40.6 | 14.573 | 0.93 | 0.00 |
| 320 | 53.4 | 14.742 | 0.95 | 0.00 |
| 360 | 62.3 | 14.688 | 0.94 | 0.00 |
| 400 | 72.1 | 14.843 | 0.96 | 0.00 |
| 440 | 81.7 | 14.745 | 0.94 | 0.00 |
| 480 | 95.2 | 14.814 | 0.93 | 0.00 |
| 520 | 102.5 | 14.780 | 0.93 | 0.00 |
| 560 | 117.4 | 14.775 | 0.92 | 0.00 |
| 600 | 129.2 | 14.865 | 0.93 | 0.00 |
| 640 | 139.5 | 14.905 | 0.93 | 0.00 |
| 680 | 146.6 | 14.836 | 0.92 | 0.00 |
| 720 | 156.9 | 14.870 | 0.91 | 0.00 |
| 760 | 172.3 | 14.895 | 0.91 | 0.00 |
| 800 | 179.6 | 14.969 | 0.91 | 0.00 |
| 840 | 194.9 | 14.907 | 0.90 | 0.00 |
| 880 | 205.8 | 14.882 | 0.89 | 0.00 |
| 920 | 215.1 | 14.921 | 0.88 | 0.00 |
| 960 | 229.0 | 14.963 | 0.88 | 0.00 |
| 1000 | 242.7 | 14.972 | 0.87 | 0.00 |
| 1040 | 247.7 | 14.924 | 0.85 | 0.00 |
| 1080 | 261.1 | 14.786 | 0.84 | 0.00 |
| 1120 | 268.9 | 14.875 | 0.83 | 0.00 |
| 1160 | 282.3 | 14.978 | 0.84 | 0.00 |
| 1200 | 301.6 | 14.941 | 0.83 | 0.00 |
| 1240 | 307.3 | 15.010 | 0.83 | 0.00 |
| 1280 | 305.7 | 14.915 | 0.82 | 0.00 |
| 1320 | 336.8 | 15.024 | 0.82 | 0.01 |
| 1360 | 349.9 | 15.019 | 0.80 | 0.01 |
| 1400 | 357.5 | 15.155 | 0.81 | 0.00 |
| 1440 | 368.5 | 15.001 | 0.77 | 0.01 |
| 1480 | 386.9 | 15.055 | 0.79 | 0.01 |
| 1520 | 387.0 | 15.158 | 0.78 | 0.01 |
| 1560 | 412.5 | 15.086 | 0.77 | 0.01 |
| 1600 | 423.2 | 15.170 | 0.75 | 0.01 |
| 1640 | 468.4 | 15.048 | 0.68 | 0.05 |
| 1680 | 514.5 | 15.075 | 0.48 | 0.25 |
| 1720 | 569.0 | 14.853 | 0.16 | 1.64 |
| 1760 | 629.4 | 15.715 | 0.03 | 5.56 |
| 1800 | 653.5 | 16.211 | 0.02 | 9.78 |
| 1840 | 681.3 | 16.263 | 0.01 | 8.69 |
| 1880 | 688.7 | 16.258 | 0.02 | 11.23 |
| 1920 | 717.8 | 16.722 | 0.01 | 9.93 |

Another run, with the order's mean over the atoms, and the least move among the elements:

| T (K) | Enthalpy (meV/atom) | V (Å³/atom) | Mean order | Move |
| --- | --- | --- | --- | --- |
| 120 | 0.0 | 14.403 | 0.93 | 0.00 |
| 160 | 10.5 | 14.466 | 0.93 | 0.00 |
| 200 | 20.6 | 14.595 | 0.94 | 0.00 |
| 240 | 30.8 | 14.562 | 0.93 | 0.00 |
| 280 | 42.1 | 14.520 | 0.92 | 0.00 |
| 320 | 52.2 | 14.528 | 0.92 | 0.00 |
| 360 | 65.1 | 14.573 | 0.92 | 0.00 |
| 400 | 73.4 | 14.670 | 0.93 | 0.00 |
| 440 | 86.7 | 14.771 | 0.94 | 0.01 |
| 480 | 95.0 | 14.837 | 0.94 | 0.00 |
| 520 | 106.7 | 14.827 | 0.94 | 0.00 |
| 560 | 116.7 | 14.832 | 0.93 | 0.00 |
| 600 | 126.0 | 14.846 | 0.93 | 0.00 |
| 640 | 136.7 | 14.812 | 0.92 | 0.00 |
| 680 | 155.0 | 14.801 | 0.91 | 0.00 |
| 720 | 158.1 | 14.846 | 0.91 | 0.00 |
| 760 | 170.9 | 14.754 | 0.89 | 0.00 |
| 800 | 185.0 | 14.827 | 0.88 | 0.00 |
| 840 | 190.1 | 14.846 | 0.89 | 0.00 |
| 880 | 202.2 | 14.846 | 0.88 | 0.00 |
| 920 | 211.2 | 14.818 | 0.87 | 0.00 |
| 960 | 220.0 | 14.872 | 0.87 | 0.00 |
| 1000 | 237.3 | 14.935 | 0.87 | 0.00 |
| 1040 | 249.7 | 14.898 | 0.86 | 0.00 |
| 1080 | 261.0 | 14.895 | 0.85 | 0.00 |
| 1120 | 268.6 | 14.900 | 0.85 | 0.00 |
| 1160 | 278.2 | 14.935 | 0.84 | 0.00 |
| 1200 | 295.4 | 14.957 | 0.83 | 0.00 |
| 1240 | 304.5 | 14.943 | 0.83 | 0.01 |
| 1280 | 324.9 | 14.798 | 0.79 | 0.01 |
| 1320 | 328.2 | 15.010 | 0.80 | 0.00 |
| 1360 | 347.0 | 15.010 | 0.80 | 0.00 |
| 1400 | 364.2 | 15.079 | 0.80 | 0.01 |
| 1440 | 366.9 | 15.120 | 0.78 | 0.01 |
| 1480 | 387.4 | 15.051 | 0.78 | 0.01 |
| 1520 | 390.3 | 15.061 | 0.76 | 0.01 |
| 1560 | 406.5 | 15.179 | 0.76 | 0.01 |
| 1600 | 416.7 | 15.099 | 0.75 | 0.01 |
| 1640 | 456.7 | 15.180 | 0.71 | 0.01 |
| 1680 | 495.1 | 15.136 | 0.63 | 0.08 |
| 1720 | 560.4 | 15.118 | 0.35 | 0.58 |
| 1760 | 621.8 | 15.471 | 0.08 | 2.86 |
| 1800 | 648.8 | 16.064 | 0.03 | 9.28 |
| 1840 | 674.4 | 16.773 | 0.03 | 9.94 |
| 1880 | 680.8 | 17.158 | 0.02 | 9.98 |
| 1920 | 712.4 | 17.590 | 0.02 | 12.60 |

Read in the same way, the runs give:

| Run | Order lost (K) | Flows (K) |
| --- | --- | --- |
| 1 | 1760 | 1760 |
| 2 | 1720 | 1720 |
| 3 | 1760 | 1760 |

Over 3 independent heating runs the order was lost at 1747 ± 20 K. That error is the runs' scatter, and leaves out the potential's own. It is the standard error of the mean, or half the step between rows if that is larger.

### The crystal beside its own melt

A second copy of the box was melted, and cooled to 1240 K. That melt and the crystal were each followed there for 8 ps at zero pressure. The enthalpy is from the crystal at rest. Errors are from five blocks, and are doubled, since blocks so short are correlated.

|  | Enthalpy (meV/atom) | V (Å³/atom) |
| --- | --- | --- |
| Crystal | 338.9 ± 4.8 | 14.944 ± 0.046 |
| Melt | 457.8 ± 6.8 | 15.076 ± 0.136 |

So the heat of melting at that temperature is 457.8 − 338.9 = 119 ± 8 meV per atom, and the volume changes by 15.076/14.944 − 1 = 1%. A melt that is thick at that temperature may not have had time to settle, which those errors leave out.

A surface takes away the barrier to melting, so such a melt was stacked on a slab of the crystal 56.3 Å thick, cut across the c axis where that leaves the least dipole. That gave 1350 atoms, 85.0 Å long, with two interfaces of 240 Å². Copies settled for 4 ps at each temperature and then ran for 40 ps at zero pressure. Melting takes up heat and freezing gives it out, so the enthalpy shows which side grows. The table has it in meV per atom, from the mean of each run's first three values.

| Time (ps) | 990 K | 1110 K | 1230 K | 1360 K | 1480 K | 1600 K |
| --- | --- | --- | --- | --- | --- | --- |
| 1 | 3.1 | 3.1 | 7.4 | -2.2 | -6.6 | -4.4 |
| 3 | -1.6 | 0.9 | -0.4 | 1.9 | 4.3 | 0.2 |
| 5 | -1.6 | -4.0 | -7.0 | 0.3 | 2.3 | 4.2 |
| 7 | -4.8 | -9.1 | -3.3 | -3.3 | 5.8 | 13.3 |
| 9 | -0.3 | -7.8 | -11.2 | -5.5 | 2.7 | 23.1 |
| 11 | -11.2 | -8.0 | -6.7 | -0.2 | 4.1 | 37.8 |
| 13 | -7.9 | -11.5 | -9.4 | 3.1 | 13.0 | 52.8 |
| 15 | -9.8 | -13.9 | -1.4 | 4.2 | 14.4 | 51.3 |
| 17 | -14.4 | -16.5 | -1.5 | 8.9 | 30.2 | 46.0 |
| 19 | -12.7 | -13.9 | -5.8 | 15.6 | 24.0 | 51.3 |
| 21 | -12.0 | -9.8 | -6.4 | 14.0 | 32.4 | 51.3 |
| 23 | -9.7 | -8.5 | -2.0 | 10.6 | 39.5 | 45.2 |
| 25 | -16.4 | -10.1 | -6.1 | 12.6 | 44.3 | 42.1 |
| 27 | -15.2 | -11.6 | -2.4 | 6.4 | 60.2 | 43.4 |
| 29 | -13.5 | -7.7 | 0.9 | 16.5 | 54.1 | 40.6 |
| 31 | -13.3 | -10.8 | -9.2 | 17.5 | 56.6 | 53.0 |
| 33 | -12.5 | -7.6 | -6.4 | 22.4 | 61.7 | 44.2 |
| 35 | -17.3 | -6.9 | -2.2 | 25.0 | 73.6 | 42.1 |
| 37 | -19.1 | -13.2 | -7.1 | 27.7 | 71.1 | 41.1 |
| 39 | -17.5 | -11.8 | -14.3 | 23.4 | 64.1 | 39.0 |

The mean of the last three values, over the heat of melting of 119 meV per atom, is the run's rise, which is about the share of the box that melted between those times. It misses what melted sooner, so it can be small in a hot run whose slab has gone. Its error is from the scatter between successive values, taken 1.6 times since they are correlated. The table also gives the share of each element's atoms in the slab that ended within 1.5 Å of where they began, and the share of the melt's atoms within 0.7 Å of the crystal's lattice, carried on beyond its faces, at the start and at the end. A run melts if its rise is over 6% and over twice its error. If instead no element kept 30% of its places, its slab counts as gone, by melting while it settled, provided that a colder run melted. Otherwise it has only left its places, as sliding would do too. It grows if half the melt ends on the lattice, or if the enthalpy fell by 6% and the share on the lattice rose by 10 points, since a cold melt also gives out heat by relaxing.

| T (K) | Rise (%) | O kept (%) | F kept (%) | Fe kept (%) | Pd kept (%) | Melt on the lattice (%) | Verdict |
| --- | --- | --- | --- | --- | --- | --- | --- |
| 990 | -15 ± 3 | 100 | 94 | 99 | 100 | 6 to 10 | steady |
| 1110 | -9 ± 2 | 97 | 91 | 97 | 90 | 6 to 8 | steady |
| 1230 | -7 ± 4 | 83 | 85 | 94 | 77 | 4 to 8 | steady |
| 1360 | 21 ± 3 | 53 | 52 | 61 | 49 | 2 to 5 | melts |
| 1480 | 59 ± 5 | 1 | 2 | 2 | 3 | 5 to 4 | melts |
| 1600 | 34 ± 5 | 1 | 0 | 1 | 0 | 3 to 5 | melts |

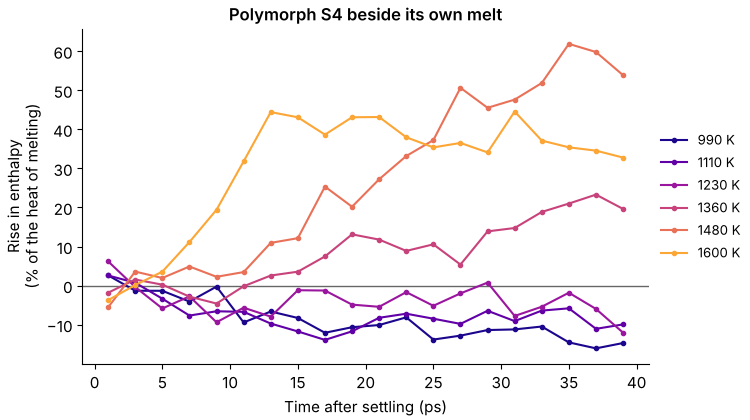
The enthalpy of a box of polymorph S4 and its melt against time, at 6 temperatures, from each run's start and as a share of the heat of melting. A rising line is melting, and a falling one is growth or a relaxing melt. A level line is a slab that neither melts nor grows, or one that has already gone.

Beside its own melt it melted from 1360 K, and at 1230 K did not clearly melt in 40 ps. It was never seen to grow, so the melting point may be well below 1360 K, and below runs in which the slab stood. A complex crystal grows far more slowly than it melts, and a slab this thin can melt a little below the bulk. This is melting to a liquid of the same composition, and a real sample may first split into other compounds, which takes longer than any of these runs.

### Runs at fixed temperatures

Independent runs began from the crystal at rest. Each settled for 10 ps and was measured for 20 ps at zero pressure, and then ran for 20 ps in its mean cell with a weak thermostat, so that the vibrations are undisturbed. The temperatures were chosen from the runs above. The enthalpy is measured from the crystal at rest, and errors are from five blocks.

| T set (K) | T found (K) | Enthalpy (meV/atom) | V (Å³/atom) | a (Å) | b (Å) | c (Å) | α (°) | β (°) | γ (°) |
| --- | --- | --- | --- | --- | --- | --- | --- | --- | --- |
| 300 | 305 | 78.2 ± 0.8 | 14.512 ± 0.013 | 5.407 ± 0.006 | 5.409 ± 0.001 | 28.039 ± 0.026 | 84.68 ± 0.07 | 84.76 ± 0.04 | 62.89 ± 0.07 |
| 550 | 549 | 144.0 ± 1.5 | 14.827 ± 0.013 | 5.416 ± 0.007 | 5.422 ± 0.005 | 28.362 ± 0.037 | 85.21 ± 0.13 | 84.96 ± 0.13 | 63.48 ± 0.12 |
| 775 | 782 | 206.9 ± 1.2 | 14.854 ± 0.019 | 5.414 ± 0.006 | 5.419 ± 0.007 | 28.391 ± 0.077 | 85.07 ± 0.07 | 85.35 ± 0.04 | 63.64 ± 0.09 |
| 1000 | 997 | 266.6 ± 2.9 | 14.910 ± 0.014 | 5.447 ± 0.014 | 5.426 ± 0.005 | 28.328 ± 0.036 | 85.08 ± 0.15 | 85.14 ± 0.10 | 63.51 ± 0.11 |
| 1250 | 1246 | 339.3 ± 2.7 | 14.969 ± 0.026 | 5.434 ± 0.010 | 5.453 ± 0.005 | 28.331 ± 0.058 | 85.47 ± 0.22 | 85.27 ± 0.27 | 63.61 ± 0.22 |

A run that is still changing shows a drift. These are successive tenths of each measured stretch, as the enthalpy in meV per atom and V in Å³ per atom.

| Tenth | 300 K | 550 K | 775 K | 1000 K | 1250 K |
| --- | --- | --- | --- | --- | --- |
| 1 | 79.9, 14.487 | 144.1, 14.845 | 206.6, 14.934 | 269.4, 14.869 | 345.6, 15.029 |
| 2 | 78.3, 14.509 | 142.8, 14.855 | 205.6, 14.864 | 274.3, 14.927 | 340.7, 15.061 |
| 3 | 79.2, 14.420 | 142.8, 14.823 | 210.5, 14.951 | 268.2, 14.933 | 347.4, 15.038 |
| 4 | 80.5, 14.526 | 137.0, 14.822 | 202.1, 14.817 | 270.0, 14.886 | 331.8, 14.956 |
| 5 | 81.1, 14.557 | 145.9, 14.828 | 201.4, 14.838 | 255.5, 14.860 | 334.4, 14.905 |
| 6 | 77.1, 14.538 | 144.6, 14.888 | 206.4, 14.894 | 257.2, 14.928 | 343.4, 15.030 |
| 7 | 76.2, 14.539 | 151.3, 14.852 | 213.9, 14.892 | 266.2, 14.960 | 347.4, 14.981 |
| 8 | 74.9, 14.521 | 146.6, 14.793 | 208.4, 14.765 | 261.6, 14.965 | 343.8, 14.805 |
| 9 | 78.3, 14.519 | 143.7, 14.804 | 208.3, 14.813 | 269.9, 14.852 | 334.7, 14.851 |
| 10 | 76.8, 14.501 | 141.2, 14.762 | 206.2, 14.773 | 273.2, 14.922 | 324.4, 15.030 |

Straight lines were put through the runs at 300, 550, 775, 1000 and 1250 K. They take the two coldest runs, and further ones for as long as the framework stands, no element diffuses and the relaxed frame stays within 3 meV per atom of the coldest's (below). A line's slope is Σ (T − T̄) y / Σ (T − T̄)², where T is the temperature found and Σ (T − T̄)² = 543147 K². With y = ln V, the volume's expansion is 15.840/543147 = 29 ± 9 × 10⁻⁶/K. The same for a, b and c gives 7 ± 3, 7 ± 2 and 9 ± 6 × 10⁻⁶/K. With y the enthalpy in meV, the heat capacity is 150315/543147 = 0.2767 meV/K per atom, or 3.21 ± 0.03 k. The errors are from the blocks' errors, or from the points' scatter about the line where that is larger. These are means over that range with classical nuclei, and a classical harmonic crystal has exactly 3 k.

### Whether it survives

The last frame of each run was relaxed at 0 K, cell and all. A crystal that only vibrated returns to its starting energy, one that gathered defects ends above it, and an end below it is a lower structure or distortion that this box can hold. The framework counts as standing if the order's mean over the atoms is over 0.2 and some element's is over 0.3.

| T (K) | O order | F order | Fe order | Pd order | Mean order | Relaxed energy (meV/atom) | Relaxed V (Å³/atom) | Atoms off their sites |
| --- | --- | --- | --- | --- | --- | --- | --- | --- |
| 300 | 0.99 | 0.85 | 0.98 | 0.99 | 0.91 | -1.9 | 14.207 | 0 |
| 550 | 0.99 | 0.89 | 0.97 | 1.00 | 0.93 | -1.9 | 14.208 | 0 |
| 775 | 0.99 | 0.85 | 0.95 | 0.99 | 0.90 | -0.9 | 14.426 | 7 F |
| 1000 | 0.97 | 0.81 | 0.94 | 0.97 | 0.88 | -0.8 | 14.416 | 6 F |
| 1250 | 0.95 | 0.75 | 0.91 | 0.93 | 0.83 | -0.8 | 14.413 | 13 F |

The framework stood for 50 ps at 300, 550, 775, 1000 and 1250 K. That from 550 K ended 1.9 meV per atom below the starting structure, with every atom near a starting site, and 300, 775, 1000 and 1250 K gave a lower state too. No element's own diffusion was resolved while the framework stood.

### Thermal motion

The atoms' paths were followed over the last 40 ps of each run.

The mean squared displacement of O, in Å²:

| Time (ps) | 300 K | 550 K | 775 K | 1000 K | 1250 K |
| --- | --- | --- | --- | --- | --- |
| 0.05 | 0.021 | 0.038 | 0.058 | 0.079 | 0.107 |
| 0.10 | 0.041 | 0.072 | 0.100 | 0.132 | 0.173 |
| 0.15 | 0.045 | 0.080 | 0.110 | 0.154 | 0.216 |
| 0.25 | 0.067 | 0.116 | 0.152 | 0.210 | 0.290 |
| 0.45 | 0.060 | 0.100 | 0.134 | 0.189 | 0.269 |
| 0.75 | 0.051 | 0.092 | 0.126 | 0.155 | 0.222 |
| 1.35 | 0.047 | 0.097 | 0.119 | 0.158 | 0.224 |
| 2.30 | 0.055 | 0.089 | 0.126 | 0.163 | 0.246 |
| 4.00 | 0.045 | 0.090 | 0.123 | 0.165 | 0.240 |
| 6.00 | 0.051 | 0.089 | 0.126 | 0.167 | 0.237 |
| 8.00 | 0.051 | 0.096 | 0.119 | 0.166 | 0.248 |
| 10.00 | 0.046 | 0.098 | 0.135 | 0.164 | 0.248 |
| 12.00 | 0.050 | 0.094 | 0.124 | 0.170 | 0.250 |
| 14.00 | 0.049 | 0.097 | 0.131 | 0.163 | 0.254 |
| 16.00 | 0.052 | 0.092 | 0.116 | 0.166 | 0.245 |

The mean squared displacement of F, in Å²:

| Time (ps) | 300 K | 550 K | 775 K | 1000 K | 1250 K |
| --- | --- | --- | --- | --- | --- |
| 0.05 | 0.055 | 0.102 | 0.144 | 0.187 | 0.237 |
| 0.10 | 0.105 | 0.200 | 0.279 | 0.363 | 0.461 |
| 0.15 | 0.114 | 0.228 | 0.318 | 0.418 | 0.538 |
| 0.25 | 0.121 | 0.257 | 0.352 | 0.462 | 0.600 |
| 0.45 | 0.099 | 0.246 | 0.330 | 0.421 | 0.529 |
| 0.75 | 0.101 | 0.242 | 0.323 | 0.397 | 0.511 |
| 1.35 | 0.104 | 0.260 | 0.322 | 0.399 | 0.514 |
| 2.30 | 0.097 | 0.254 | 0.321 | 0.411 | 0.518 |
| 4.00 | 0.098 | 0.252 | 0.319 | 0.408 | 0.518 |
| 6.00 | 0.100 | 0.250 | 0.327 | 0.412 | 0.523 |
| 8.00 | 0.105 | 0.264 | 0.321 | 0.418 | 0.523 |
| 10.00 | 0.097 | 0.257 | 0.335 | 0.396 | 0.518 |
| 12.00 | 0.099 | 0.264 | 0.334 | 0.409 | 0.531 |
| 14.00 | 0.102 | 0.257 | 0.324 | 0.418 | 0.540 |
| 16.00 | 0.108 | 0.255 | 0.342 | 0.400 | 0.510 |

The mean squared displacement of Fe, in Å²:

| Time (ps) | 300 K | 550 K | 775 K | 1000 K | 1250 K |
| --- | --- | --- | --- | --- | --- |
| 0.05 | 0.019 | 0.035 | 0.050 | 0.066 | 0.085 |
| 0.10 | 0.032 | 0.057 | 0.083 | 0.113 | 0.154 |
| 0.15 | 0.040 | 0.071 | 0.102 | 0.140 | 0.193 |
| 0.25 | 0.047 | 0.080 | 0.116 | 0.161 | 0.225 |
| 0.45 | 0.036 | 0.061 | 0.091 | 0.135 | 0.184 |
| 0.75 | 0.036 | 0.064 | 0.096 | 0.133 | 0.180 |
| 1.35 | 0.036 | 0.062 | 0.089 | 0.123 | 0.177 |
| 2.30 | 0.033 | 0.063 | 0.092 | 0.134 | 0.183 |
| 4.00 | 0.034 | 0.063 | 0.089 | 0.131 | 0.180 |
| 6.00 | 0.036 | 0.063 | 0.096 | 0.133 | 0.179 |
| 8.00 | 0.038 | 0.064 | 0.092 | 0.135 | 0.181 |
| 10.00 | 0.033 | 0.063 | 0.090 | 0.129 | 0.174 |
| 12.00 | 0.036 | 0.067 | 0.094 | 0.137 | 0.186 |
| 14.00 | 0.036 | 0.064 | 0.096 | 0.135 | 0.181 |
| 16.00 | 0.036 | 0.062 | 0.092 | 0.121 | 0.180 |

The mean squared displacement of Pd, in Å²:

| Time (ps) | 300 K | 550 K | 775 K | 1000 K | 1250 K |
| --- | --- | --- | --- | --- | --- |
| 0.05 | 0.014 | 0.026 | 0.037 | 0.048 | 0.061 |
| 0.10 | 0.036 | 0.066 | 0.093 | 0.124 | 0.166 |
| 0.15 | 0.047 | 0.087 | 0.124 | 0.170 | 0.239 |
| 0.25 | 0.053 | 0.096 | 0.132 | 0.194 | 0.295 |
| 0.45 | 0.057 | 0.096 | 0.131 | 0.186 | 0.290 |
| 0.75 | 0.048 | 0.087 | 0.117 | 0.143 | 0.241 |
| 1.35 | 0.041 | 0.088 | 0.109 | 0.145 | 0.241 |
| 2.30 | 0.049 | 0.081 | 0.118 | 0.155 | 0.264 |
| 4.00 | 0.039 | 0.082 | 0.114 | 0.156 | 0.252 |
| 6.00 | 0.044 | 0.079 | 0.116 | 0.156 | 0.256 |
| 8.00 | 0.044 | 0.090 | 0.107 | 0.154 | 0.260 |
| 10.00 | 0.042 | 0.087 | 0.115 | 0.156 | 0.267 |
| 12.00 | 0.043 | 0.084 | 0.112 | 0.164 | 0.262 |
| 14.00 | 0.043 | 0.084 | 0.117 | 0.153 | 0.266 |
| 16.00 | 0.048 | 0.084 | 0.103 | 0.163 | 0.262 |

U is the variance of an atom's position along one direction, for the atoms that kept to one site, with their mean position over each picosecond within 1 Å of it, and B = 8π²U is the thermal factor that diffraction would measure. Their errors are from the scatter among copies of one site, and from how far the run was off its temperature, and are doubled, since the copies don't move independently. The counts and the furthest move compare an atom's mean position in the last picosecond with that in the first, so they leave out vibration and fast turning. D is a sixth of the slope of the mean squared displacement, between a tenth and four tenths of the run. It is resolved if it's over three times its error, from resampling the atoms, and ten atoms went beyond 2 Å, or if it's over twice its error and five went beyond 6 Å. The element then diffuses if two went beyond 6 Å, and otherwise D is an upper limit. Short of that, it changes place if any atom went beyond 2 Å, and strays if over a quarter of its atoms didn't keep to one site. Otherwise it vibrates, off its site if half its atoms ended over 0.5 Å from any.

| T (K) | Element | Atoms | Kept one site | Median from a site (Å) | U (Å²) | B (Å²) | Over 2 Å | Over 6 Å | Furthest (Å) | D (cm²/s) | Verdict |
| --- | --- | --- | --- | --- | --- | --- | --- | --- | --- | --- | --- |
| 300 | O | 36 | 36 | 0.40 | 0.0086 ± 0.0003 | 0.68 ± 0.03 | 0 | 0 | 0.1 | not resolved | vibrates |
| 300 | F | 252 | 252 | 0.43 | 0.0170 ± 0.0006 | 1.34 ± 0.05 | 0 | 0 | 0.4 | not resolved | vibrates |
| 300 | Fe | 90 | 90 | 0.03 | 0.0060 ± 0.0002 | 0.47 ± 0.02 | 0 | 0 | 0.1 | not resolved | vibrates |
| 300 | Pd | 72 | 72 | 0.40 | 0.0076 ± 0.0003 | 0.60 ± 0.02 | 0 | 0 | 0.1 | not resolved | vibrates |
| 550 | O | 36 | 36 | 0.16 | 0.0157 ± 0.0002 | 1.24 ± 0.02 | 0 | 0 | 0.2 | not resolved | vibrates |
| 550 | F | 252 | 252 | 0.27 | 0.0420 ± 0.0003 | 3.31 ± 0.02 | 0 | 0 | 0.4 | not resolved | vibrates |
| 550 | Fe | 90 | 90 | 0.04 | 0.0106 ± 0.0001 | 0.84 ± 0.01 | 0 | 0 | 0.1 | not resolved | vibrates |
| 550 | Pd | 72 | 72 | 0.16 | 0.0142 ± 0.0002 | 1.12 ± 0.01 | 0 | 0 | 0.2 | not resolved | vibrates |
| 775 | O | 36 | 36 | 0.26 | 0.0205 ± 0.0005 | 1.62 ± 0.04 | 0 | 0 | 0.2 | not resolved | vibrates |
| 775 | F | 252 | 252 | 0.31 | 0.0537 ± 0.0010 | 4.24 ± 0.08 | 0 | 0 | 0.4 | not resolved | vibrates |
| 775 | Fe | 90 | 90 | 0.05 | 0.0154 ± 0.0003 | 1.22 ± 0.02 | 0 | 0 | 0.2 | not resolved | vibrates |
| 775 | Pd | 72 | 72 | 0.27 | 0.0190 ± 0.0004 | 1.50 ± 0.03 | 0 | 0 | 0.2 | not resolved | vibrates |
| 1000 | O | 36 | 36 | 0.24 | 0.0278 ± 0.0005 | 2.19 ± 0.04 | 0 | 0 | 0.1 | not resolved | vibrates |
| 1000 | F | 252 | 252 | 0.30 | 0.0677 ± 0.0005 | 5.35 ± 0.04 | 0 | 0 | 0.4 | not resolved | vibrates |
| 1000 | Fe | 90 | 90 | 0.05 | 0.0218 ± 0.0003 | 1.72 ± 0.02 | 0 | 0 | 0.2 | not resolved | vibrates |
| 1000 | Pd | 72 | 72 | 0.24 | 0.0262 ± 0.0006 | 2.07 ± 0.04 | 0 | 0 | 0.1 | not resolved | vibrates |
| 1250 | O | 36 | 36 | 0.30 | 0.0396 ± 0.0007 | 3.13 ± 0.05 | 0 | 0 | 0.2 | not resolved | vibrates |
| 1250 | F | 252 | 251 | 0.33 | 0.0862 ± 0.0007 | 6.81 ± 0.06 | 0 | 0 | 0.4 | not resolved | vibrates |
| 1250 | Fe | 90 | 90 | 0.07 | 0.0301 ± 0.0004 | 2.37 ± 0.03 | 0 | 0 | 0.2 | not resolved | vibrates |
| 1250 | Pd | 72 | 70 | 0.30 | 0.0416 ± 0.0016 | 3.28 ± 0.13 | 0 | 0 | 1.1 | not resolved | vibrates |

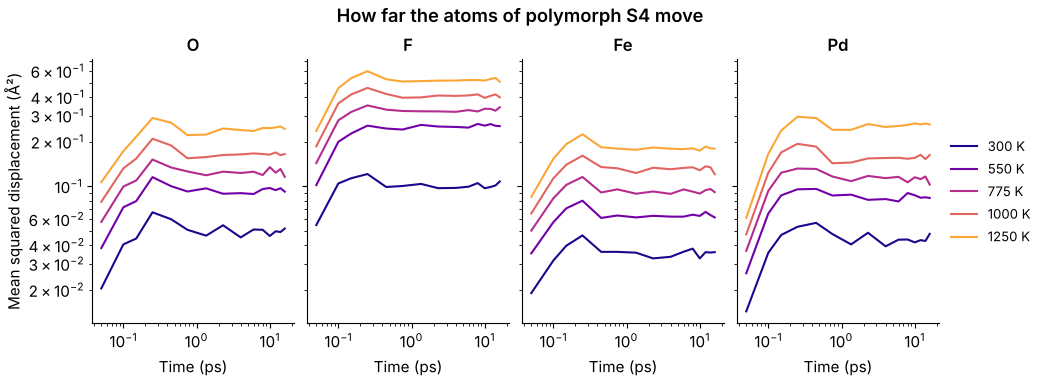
Each element's mean squared displacement against time in polymorph S4, with no defects put in. A level line is bounded motion, such as vibration or a group's turning, and one that keeps rising is hopping, diffusion or the sliding of layers or chains.

### Radial distributions

g(r) is the density of one element's atoms at a distance r from another's, over their mean density. It was gathered in the mean cell in steps of 0.05 Å, and is printed in steps of 0.1 Å from the first that isn't empty.

At 300 K:

| r (Å) | O–O | O–F | O–Fe | O–Pd | F–F | F–Fe | F–Pd | Fe–Fe | Fe–Pd | Pd–Pd |
| --- | --- | --- | --- | --- | --- | --- | --- | --- | --- | --- |
| 1.75 | 0 | 0 | 0.21 | 0 | 0 | 0.21 | 0 | 0 | 0 | 0 |
| 1.85 | 0 | 0 | 8.61 | 0.47 | 0 | 8.99 | 0.05 | 0 | 0 | 0 |
| 1.95 | 0 | 0 | 6.86 | 21.14 | 0 | 15.74 | 1.39 | 0 | 0 | 0 |
| 2.05 | 0 | 0 | 0.37 | 28.58 | 0 | 3.53 | 1.07 | 0 | 0 | 0 |
| 2.15 | 0 | 0 | 0 | 3.02 | 0 | 0.24 | 0.08 | 0 | 0 | 0 |
| 2.25 | 0 | 0 | 0 | 0.10 | 0 | 0.01 | 0 | 0 | 0 | 0 |
| 2.35 | 0 | 0 | 0 | 0 | 0.04 | 0 | 0 | 0 | 0 | 0 |
| 2.45 | 0 | 0.03 | 0 | 0 | 0.47 | 0 | 0 | 0 | 0 | 0.05 |
| 2.55 | 0 | 0.36 | 0 | 0 | 2.29 | 0 | 0 | 0 | 0 | 2.22 |
| 2.65 | 0 | 1.42 | 0 | 0 | 5.00 | 0 | 0 | 0 | 0 | 18.03 |
| 2.75 | 0 | 2.04 | 0 | 0 | 5.18 | 0 | 0.01 | 0 | 0 | 23.40 |
| 2.85 | 0 | 1.25 | 0 | 0 | 3.03 | 0 | 0.05 | 0 | 0.03 | 10.83 |
| 2.95 | 0 | 0.33 | 0 | 0.01 | 1.25 | 0 | 0.25 | 0 | 0.34 | 2.84 |
| 3.05 | 0 | 0.15 | 0 | 0.35 | 0.64 | 0 | 0.63 | 0 | 1.00 | 0.23 |
| 3.15 | 0 | 0.56 | 0 | 1.78 | 0.62 | 0.01 | 0.77 | 0 | 1.28 | 0 |
| 3.25 | 0 | 1.50 | 0 | 3.37 | 0.64 | 0.01 | 0.59 | 0 | 1.41 | 0 |
| 3.35 | 0 | 1.91 | 0 | 3.75 | 0.55 | 0.05 | 0.67 | 0 | 1.22 | 0 |
| 3.45 | 0 | 1.36 | 0 | 4.65 | 0.49 | 0.09 | 0.93 | 0.04 | 0.96 | 0 |
| 3.55 | 0 | 0.91 | 0 | 3.56 | 0.38 | 0.20 | 1.18 | 0.57 | 1.10 | 0 |
| 3.65 | 0 | 0.66 | 0 | 1.16 | 0.35 | 0.32 | 0.96 | 2.77 | 0.55 | 0 |
| 3.75 | 0 | 0.47 | 0 | 0.15 | 0.72 | 0.62 | 0.59 | 8.28 | 0.54 | 0 |
| 3.85 | 0.90 | 0.38 | 0 | 0.01 | 1.55 | 1.33 | 0.49 | 6.78 | 0.99 | 0 |
| 3.95 | 9.26 | 0.29 | 0 | 0 | 1.30 | 2.18 | 0.54 | 0.99 | 0.41 | 0 |
| 4.05 | 12.00 | 0.20 | 0.04 | 0.13 | 0.92 | 2.79 | 0.66 | 0.02 | 0.04 | 0 |
| 4.15 | 4.02 | 0.20 | 0.40 | 1.29 | 0.95 | 2.80 | 0.71 | 0 | 0.10 | 0 |
| 4.25 | 0.47 | 0.33 | 0.99 | 5.20 | 1.07 | 2.62 | 0.69 | 0 | 0.28 | 0 |
| 4.35 | 0.03 | 0.73 | 1.08 | 7.66 | 1.17 | 2.59 | 0.63 | 0 | 0.57 | 0.03 |
| 4.45 | 0 | 1.14 | 0.53 | 5.46 | 1.18 | 2.37 | 0.60 | 0 | 0.63 | 0.50 |
| 4.55 | 0 | 1.35 | 0.26 | 2.31 | 1.18 | 1.64 | 0.62 | 0 | 0.75 | 2.51 |
| 4.65 | 0 | 1.22 | 0.60 | 0.56 | 1.12 | 0.85 | 0.68 | 0.01 | 1.06 | 3.98 |
| 4.75 | 0 | 0.89 | 1.33 | 0.08 | 1.09 | 0.41 | 0.78 | 0.09 | 1.10 | 5.01 |
| 4.85 | 0 | 0.61 | 1.84 | 0.01 | 1.01 | 0.26 | 0.86 | 0.37 | 1.27 | 4.88 |
| 4.95 | 0 | 0.37 | 2.17 | 0 | 0.93 | 0.25 | 0.88 | 0.85 | 1.19 | 2.00 |
| 5.05 | 0.06 | 0.27 | 2.51 | 0 | 0.88 | 0.37 | 0.99 | 0.98 | 0.70 | 0.29 |
| 5.15 | 0.52 | 0.36 | 2.58 | 0 | 1.01 | 0.54 | 1.08 | 1.32 | 0.59 | 0.08 |
| 5.25 | 2.84 | 0.64 | 1.72 | 0 | 1.31 | 0.74 | 1.07 | 2.72 | 1.06 | 0.92 |
| 5.35 | 6.38 | 0.95 | 0.69 | 0.06 | 1.53 | 0.96 | 1.14 | 4.33 | 1.49 | 3.68 |
| 5.45 | 7.44 | 1.20 | 0.19 | 0.45 | 1.55 | 1.16 | 0.93 | 3.83 | 1.40 | 4.24 |
| 5.55 | 5.23 | 1.17 | 0.25 | 1.32 | 1.42 | 1.42 | 0.70 | 2.17 | 0.97 | 2.43 |
| 5.65 | 3.30 | 1.07 | 0.56 | 1.75 | 1.28 | 2.06 | 0.62 | 1.51 | 0.91 | 1.85 |
| 5.75 | 2.10 | 0.94 | 0.91 | 1.72 | 1.10 | 2.11 | 0.65 | 0.80 | 1.20 | 0.98 |
| 5.85 | 0.78 | 0.89 | 1.09 | 2.17 | 0.90 | 1.35 | 0.83 | 0.21 | 1.31 | 0.23 |
| 5.95 | 0.16 | 0.88 | 0.65 | 2.62 | 0.77 | 0.94 | 1.04 | 0.07 | 0.91 | 0.03 |

At 550 K:

| r (Å) | O–O | O–F | O–Fe | O–Pd | F–F | F–Fe | F–Pd | Fe–Fe | Fe–Pd | Pd–Pd |
| --- | --- | --- | --- | --- | --- | --- | --- | --- | --- | --- |
| 1.65 | 0 | 0 | 0.01 | 0 | 0 | 0 | 0 | 0 | 0 | 0 |
| 1.75 | 0 | 0 | 0.65 | 0 | 0 | 0.80 | 0 | 0 | 0 | 0 |
| 1.85 | 0 | 0 | 7.68 | 1.66 | 0 | 9.23 | 0.13 | 0 | 0 | 0 |
| 1.95 | 0 | 0 | 6.65 | 21.90 | 0 | 13.10 | 1.13 | 0 | 0 | 0 |
| 2.05 | 0 | 0 | 1.21 | 24.82 | 0 | 4.95 | 1.02 | 0 | 0 | 0 |
| 2.15 | 0 | 0 | 0.06 | 5.44 | 0 | 0.93 | 0.28 | 0 | 0 | 0 |
| 2.25 | 0 | 0 | 0 | 0.50 | 0.02 | 0.11 | 0.04 | 0 | 0 | 0 |
| 2.35 | 0 | 0.02 | 0 | 0.05 | 0.23 | 0.01 | 0 | 0 | 0 | 0.01 |
| 2.45 | 0 | 0.15 | 0 | 0 | 1.07 | 0 | 0 | 0 | 0 | 0.29 |
| 2.55 | 0 | 0.67 | 0 | 0 | 2.62 | 0 | 0 | 0 | 0 | 4.49 |
| 2.65 | 0 | 1.31 | 0 | 0 | 4.04 | 0 | 0.01 | 0 | 0 | 15.59 |
| 2.75 | 0 | 1.62 | 0 | 0 | 4.14 | 0 | 0.04 | 0 | 0.01 | 19.02 |
| 2.85 | 0 | 1.15 | 0 | 0 | 3.13 | 0 | 0.14 | 0 | 0.02 | 12.09 |
| 2.95 | 0 | 0.58 | 0 | 0.19 | 1.75 | 0 | 0.32 | 0 | 0.19 | 4.90 |
| 3.05 | 0 | 0.46 | 0 | 0.85 | 0.89 | 0 | 0.52 | 0 | 0.65 | 1.58 |
| 3.15 | 0 | 0.85 | 0 | 1.95 | 0.54 | 0.01 | 0.62 | 0 | 1.34 | 0.26 |
| 3.25 | 0 | 1.22 | 0 | 2.98 | 0.43 | 0.01 | 0.65 | 0 | 1.75 | 0.03 |
| 3.35 | 0 | 1.46 | 0 | 3.54 | 0.42 | 0.04 | 0.67 | 0 | 1.37 | 0 |
| 3.45 | 0 | 1.19 | 0 | 3.71 | 0.42 | 0.07 | 0.83 | 0.07 | 0.85 | 0 |
| 3.55 | 0 | 0.87 | 0 | 3.04 | 0.49 | 0.12 | 0.90 | 0.42 | 0.93 | 0 |
| 3.65 | 0 | 0.65 | 0 | 1.97 | 0.58 | 0.23 | 0.86 | 2.27 | 0.74 | 0 |
| 3.75 | 0.07 | 0.45 | 0 | 0.69 | 0.98 | 0.48 | 0.73 | 6.46 | 0.77 | 0 |
| 3.85 | 2.06 | 0.33 | 0 | 0.18 | 1.44 | 0.89 | 0.57 | 7.07 | 0.79 | 0 |
| 3.95 | 9.06 | 0.29 | 0.01 | 0.07 | 1.31 | 1.62 | 0.55 | 2.80 | 0.44 | 0 |
| 4.05 | 10.22 | 0.35 | 0.06 | 0.44 | 1.00 | 2.40 | 0.55 | 0.44 | 0.10 | 0 |
| 4.15 | 4.52 | 0.41 | 0.26 | 1.90 | 0.85 | 3.03 | 0.64 | 0.03 | 0.04 | 0 |
| 4.25 | 1.10 | 0.61 | 0.55 | 4.56 | 0.90 | 3.33 | 0.73 | 0 | 0.12 | 0.02 |
| 4.35 | 0.22 | 0.73 | 0.88 | 5.97 | 1.01 | 3.11 | 0.77 | 0 | 0.31 | 0.26 |
| 4.45 | 0.01 | 0.90 | 0.77 | 5.15 | 1.14 | 2.46 | 0.74 | 0 | 0.67 | 0.92 |
| 4.55 | 0 | 0.90 | 0.51 | 2.99 | 1.22 | 1.63 | 0.71 | 0.01 | 0.96 | 2.31 |
| 4.65 | 0 | 0.84 | 0.36 | 1.44 | 1.27 | 0.97 | 0.76 | 0.03 | 1.08 | 3.40 |
| 4.75 | 0 | 0.71 | 0.81 | 0.41 | 1.27 | 0.52 | 0.81 | 0.10 | 1.10 | 3.76 |
| 4.85 | 0.01 | 0.63 | 1.55 | 0.08 | 1.20 | 0.33 | 0.94 | 0.33 | 1.01 | 4.27 |
| 4.95 | 0.07 | 0.67 | 2.52 | 0.01 | 1.12 | 0.27 | 0.97 | 0.63 | 0.91 | 2.91 |
| 5.05 | 0.26 | 0.75 | 2.98 | 0 | 1.05 | 0.33 | 0.95 | 0.87 | 0.99 | 1.29 |
| 5.15 | 1.36 | 0.87 | 2.60 | 0 | 1.06 | 0.46 | 0.94 | 1.29 | 1.00 | 0.56 |
| 5.25 | 2.87 | 0.91 | 1.81 | 0.04 | 1.13 | 0.62 | 0.95 | 2.37 | 1.11 | 1.35 |
| 5.35 | 5.16 | 0.97 | 0.89 | 0.24 | 1.21 | 0.80 | 0.91 | 3.72 | 1.34 | 2.87 |
| 5.45 | 5.65 | 0.94 | 0.28 | 0.67 | 1.22 | 0.99 | 0.79 | 3.72 | 1.19 | 3.44 |
| 5.55 | 5.08 | 0.92 | 0.13 | 1.18 | 1.12 | 1.24 | 0.66 | 2.56 | 1.05 | 2.55 |
| 5.65 | 3.67 | 0.88 | 0.30 | 1.52 | 1.04 | 1.71 | 0.61 | 1.70 | 1.02 | 1.77 |
| 5.75 | 2.47 | 0.80 | 0.71 | 1.54 | 1.04 | 1.99 | 0.66 | 1.16 | 1.18 | 1.29 |
| 5.85 | 1.46 | 0.77 | 1.09 | 1.78 | 1.05 | 1.76 | 0.83 | 0.61 | 1.19 | 0.71 |
| 5.95 | 0.77 | 0.81 | 1.15 | 2.08 | 1.09 | 1.34 | 1.06 | 0.24 | 0.97 | 0.27 |

At 775 K:

| r (Å) | O–O | O–F | O–Fe | O–Pd | F–F | F–Fe | F–Pd | Fe–Fe | Fe–Pd | Pd–Pd |
| --- | --- | --- | --- | --- | --- | --- | --- | --- | --- | --- |
| 1.65 | 0 | 0 | 0.02 | 0 | 0 | 0.03 | 0 | 0 | 0 | 0 |
| 1.75 | 0 | 0 | 1.59 | 0.09 | 0 | 1.46 | 0 | 0 | 0 | 0 |
| 1.85 | 0 | 0 | 7.07 | 2.93 | 0 | 8.86 | 0.24 | 0 | 0 | 0 |
| 1.95 | 0 | 0 | 5.61 | 20.42 | 0 | 11.45 | 1.02 | 0 | 0 | 0 |
| 2.05 | 0 | 0 | 1.71 | 21.60 | 0 | 5.33 | 0.93 | 0 | 0 | 0 |
| 2.15 | 0 | 0 | 0.29 | 7.59 | 0.01 | 1.52 | 0.30 | 0 | 0 | 0 |
| 2.25 | 0 | 0.01 | 0.03 | 1.33 | 0.09 | 0.30 | 0.08 | 0 | 0 | 0 |
| 2.35 | 0 | 0.05 | 0 | 0.17 | 0.45 | 0.06 | 0.02 | 0 | 0 | 0.07 |
| 2.45 | 0 | 0.25 | 0 | 0.05 | 1.35 | 0.02 | 0 | 0 | 0 | 0.87 |
| 2.55 | 0 | 0.75 | 0 | 0 | 2.61 | 0 | 0 | 0 | 0 | 5.93 |
| 2.65 | 0 | 1.28 | 0 | 0 | 3.52 | 0 | 0.02 | 0 | 0 | 14.72 |
| 2.75 | 0 | 1.33 | 0 | 0.02 | 3.65 | 0 | 0.07 | 0 | 0.01 | 17.00 |
| 2.85 | 0 | 1.05 | 0 | 0.08 | 2.96 | 0 | 0.19 | 0 | 0.07 | 11.36 |
| 2.95 | 0 | 0.84 | 0 | 0.46 | 1.93 | 0 | 0.36 | 0 | 0.22 | 5.48 |
| 3.05 | 0 | 0.67 | 0 | 0.99 | 1.12 | 0 | 0.49 | 0 | 0.71 | 2.10 |
| 3.15 | 0 | 0.92 | 0 | 1.90 | 0.69 | 0.01 | 0.58 | 0 | 1.19 | 0.58 |
| 3.25 | 0 | 1.15 | 0 | 2.95 | 0.53 | 0.02 | 0.68 | 0 | 1.58 | 0.15 |
| 3.35 | 0 | 1.25 | 0 | 3.07 | 0.44 | 0.05 | 0.71 | 0.02 | 1.31 | 0.03 |
| 3.45 | 0 | 1.14 | 0 | 3.50 | 0.45 | 0.09 | 0.79 | 0.15 | 1.03 | 0.01 |
| 3.55 | 0 | 0.84 | 0 | 2.87 | 0.49 | 0.18 | 0.80 | 0.68 | 0.88 | 0 |
| 3.65 | 0 | 0.62 | 0 | 1.92 | 0.63 | 0.33 | 0.82 | 2.67 | 0.80 | 0 |
| 3.75 | 0.29 | 0.47 | 0 | 0.88 | 0.96 | 0.61 | 0.74 | 5.77 | 0.76 | 0 |
| 3.85 | 2.99 | 0.36 | 0.01 | 0.38 | 1.33 | 1.06 | 0.64 | 6.09 | 0.78 | 0 |
| 3.95 | 7.70 | 0.36 | 0.01 | 0.29 | 1.29 | 1.69 | 0.56 | 3.12 | 0.45 | 0 |
| 4.05 | 8.66 | 0.41 | 0.09 | 0.87 | 1.06 | 2.27 | 0.56 | 0.91 | 0.16 | 0 |
| 4.15 | 5.01 | 0.46 | 0.27 | 2.31 | 0.92 | 2.80 | 0.61 | 0.14 | 0.09 | 0.01 |
| 4.25 | 2.00 | 0.56 | 0.51 | 4.01 | 0.93 | 2.99 | 0.71 | 0.01 | 0.17 | 0.11 |
| 4.35 | 0.41 | 0.75 | 0.76 | 5.28 | 1.02 | 2.86 | 0.75 | 0 | 0.37 | 0.35 |
| 4.45 | 0.10 | 0.80 | 0.75 | 4.62 | 1.09 | 2.36 | 0.75 | 0.01 | 0.62 | 1.14 |
| 4.55 | 0.03 | 0.84 | 0.59 | 3.12 | 1.19 | 1.73 | 0.76 | 0.02 | 0.89 | 2.28 |
| 4.65 | 0 | 0.81 | 0.58 | 1.64 | 1.20 | 1.10 | 0.79 | 0.06 | 1.02 | 3.27 |
| 4.75 | 0.01 | 0.74 | 0.89 | 0.68 | 1.22 | 0.68 | 0.86 | 0.17 | 1.04 | 3.75 |
| 4.85 | 0.04 | 0.71 | 1.48 | 0.24 | 1.17 | 0.43 | 0.92 | 0.39 | 1.05 | 3.59 |
| 4.95 | 0.17 | 0.71 | 2.26 | 0.05 | 1.14 | 0.37 | 0.94 | 0.62 | 0.96 | 2.79 |
| 5.05 | 0.63 | 0.78 | 2.73 | 0.01 | 1.11 | 0.40 | 0.95 | 0.99 | 0.96 | 1.50 |
| 5.15 | 1.84 | 0.84 | 2.52 | 0.03 | 1.10 | 0.50 | 0.92 | 1.52 | 1.01 | 1.07 |
| 5.25 | 3.09 | 0.93 | 1.86 | 0.14 | 1.14 | 0.63 | 0.88 | 2.38 | 1.17 | 1.66 |
| 5.35 | 4.60 | 0.93 | 0.99 | 0.34 | 1.17 | 0.78 | 0.87 | 3.23 | 1.21 | 2.62 |
| 5.45 | 4.80 | 0.95 | 0.48 | 0.77 | 1.15 | 0.97 | 0.80 | 3.29 | 1.18 | 3.08 |
| 5.55 | 4.68 | 0.91 | 0.22 | 1.07 | 1.13 | 1.24 | 0.72 | 2.58 | 1.09 | 2.48 |
| 5.65 | 3.56 | 0.83 | 0.40 | 1.43 | 1.08 | 1.63 | 0.68 | 1.83 | 1.07 | 1.80 |
| 5.75 | 2.54 | 0.80 | 0.71 | 1.62 | 1.05 | 1.81 | 0.74 | 1.20 | 1.13 | 1.25 |
| 5.85 | 1.73 | 0.78 | 0.95 | 1.70 | 1.07 | 1.66 | 0.85 | 0.70 | 1.13 | 0.77 |
| 5.95 | 0.87 | 0.81 | 1.13 | 1.85 | 1.08 | 1.34 | 1.00 | 0.40 | 0.95 | 0.36 |

At 1000 K:

| r (Å) | O–O | O–F | O–Fe | O–Pd | F–F | F–Fe | F–Pd | Fe–Fe | Fe–Pd | Pd–Pd |
| --- | --- | --- | --- | --- | --- | --- | --- | --- | --- | --- |
| 1.65 | 0 | 0 | 0.05 | 0 | 0 | 0.05 | 0 | 0 | 0 | 0 |
| 1.75 | 0 | 0 | 1.75 | 0.13 | 0 | 1.80 | 0.01 | 0 | 0 | 0 |
| 1.85 | 0 | 0 | 6.28 | 3.87 | 0 | 8.63 | 0.26 | 0 | 0 | 0 |
| 1.95 | 0 | 0 | 5.60 | 19.12 | 0 | 10.07 | 0.91 | 0 | 0 | 0 |
| 2.05 | 0 | 0 | 1.99 | 19.85 | 0 | 5.56 | 0.84 | 0 | 0 | 0 |
| 2.15 | 0 | 0 | 0.40 | 8.30 | 0.02 | 1.98 | 0.39 | 0 | 0 | 0 |
| 2.25 | 0 | 0.01 | 0.14 | 2.11 | 0.17 | 0.56 | 0.11 | 0 | 0 | 0 |
| 2.35 | 0 | 0.10 | 0.02 | 0.49 | 0.61 | 0.17 | 0.03 | 0 | 0 | 0.11 |
| 2.45 | 0 | 0.34 | 0 | 0.10 | 1.51 | 0.04 | 0.02 | 0 | 0 | 1.34 |
| 2.55 | 0 | 0.71 | 0 | 0.05 | 2.50 | 0.02 | 0.02 | 0 | 0 | 6.33 |
| 2.65 | 0 | 1.11 | 0 | 0.01 | 3.21 | 0.01 | 0.05 | 0 | 0.01 | 13.25 |
| 2.75 | 0 | 1.22 | 0 | 0.04 | 3.30 | 0 | 0.10 | 0 | 0.02 | 15.43 |
| 2.85 | 0 | 1.06 | 0 | 0.13 | 2.77 | 0 | 0.20 | 0 | 0.13 | 11.16 |
| 2.95 | 0 | 0.94 | 0 | 0.43 | 1.95 | 0.01 | 0.33 | 0 | 0.32 | 6.26 |
| 3.05 | 0 | 0.85 | 0 | 1.11 | 1.33 | 0.02 | 0.51 | 0 | 0.68 | 2.74 |
| 3.15 | 0 | 0.98 | 0 | 1.90 | 0.87 | 0.02 | 0.58 | 0 | 1.15 | 1.10 |
| 3.25 | 0 | 1.10 | 0 | 2.57 | 0.61 | 0.03 | 0.67 | 0 | 1.34 | 0.26 |
| 3.35 | 0 | 1.13 | 0 | 3.18 | 0.53 | 0.06 | 0.71 | 0.06 | 1.29 | 0.08 |
| 3.45 | 0 | 1.02 | 0 | 3.30 | 0.50 | 0.13 | 0.77 | 0.23 | 1.04 | 0.01 |
| 3.55 | 0 | 0.83 | 0 | 2.66 | 0.52 | 0.24 | 0.82 | 0.93 | 0.87 | 0 |
| 3.65 | 0.02 | 0.63 | 0 | 1.95 | 0.66 | 0.44 | 0.74 | 2.82 | 0.82 | 0 |
| 3.75 | 0.42 | 0.49 | 0 | 1.05 | 0.94 | 0.73 | 0.73 | 5.30 | 0.84 | 0.01 |
| 3.85 | 3.14 | 0.41 | 0.02 | 0.62 | 1.24 | 1.18 | 0.65 | 5.35 | 0.71 | 0 |
| 3.95 | 7.23 | 0.42 | 0.06 | 0.55 | 1.26 | 1.65 | 0.61 | 3.34 | 0.50 | 0 |
| 4.05 | 8.05 | 0.42 | 0.16 | 1.12 | 1.10 | 2.16 | 0.62 | 1.16 | 0.20 | 0.01 |
| 4.15 | 4.94 | 0.48 | 0.32 | 2.23 | 0.98 | 2.59 | 0.66 | 0.31 | 0.14 | 0.02 |
| 4.25 | 2.14 | 0.60 | 0.51 | 3.72 | 0.96 | 2.75 | 0.68 | 0.09 | 0.22 | 0.15 |
| 4.35 | 0.82 | 0.68 | 0.69 | 4.55 | 1.01 | 2.63 | 0.72 | 0.01 | 0.36 | 0.43 |
| 4.45 | 0.28 | 0.73 | 0.65 | 4.27 | 1.09 | 2.25 | 0.74 | 0.01 | 0.60 | 1.13 |
| 4.55 | 0.08 | 0.81 | 0.64 | 3.14 | 1.14 | 1.70 | 0.78 | 0.04 | 0.83 | 2.03 |
| 4.65 | 0.03 | 0.87 | 0.67 | 1.95 | 1.13 | 1.23 | 0.80 | 0.12 | 0.97 | 3.06 |
| 4.75 | 0.05 | 0.78 | 0.95 | 0.99 | 1.17 | 0.85 | 0.86 | 0.20 | 1.03 | 3.48 |
| 4.85 | 0.08 | 0.76 | 1.44 | 0.43 | 1.14 | 0.59 | 0.90 | 0.39 | 1.08 | 3.42 |
| 4.95 | 0.32 | 0.78 | 2.08 | 0.15 | 1.12 | 0.48 | 0.93 | 0.64 | 0.98 | 2.86 |
| 5.05 | 0.96 | 0.77 | 2.51 | 0.05 | 1.12 | 0.46 | 0.89 | 1.07 | 1.02 | 1.75 |
| 5.15 | 1.83 | 0.85 | 2.43 | 0.06 | 1.12 | 0.51 | 0.88 | 1.59 | 1.03 | 1.38 |
| 5.25 | 3.05 | 0.85 | 1.79 | 0.16 | 1.16 | 0.63 | 0.86 | 2.26 | 1.11 | 1.71 |
| 5.35 | 3.86 | 0.92 | 1.17 | 0.38 | 1.16 | 0.76 | 0.87 | 2.90 | 1.18 | 2.38 |
| 5.45 | 4.36 | 0.91 | 0.64 | 0.64 | 1.16 | 0.96 | 0.81 | 2.95 | 1.17 | 2.78 |
| 5.55 | 4.12 | 0.86 | 0.36 | 1.06 | 1.12 | 1.25 | 0.77 | 2.55 | 1.11 | 2.53 |
| 5.65 | 3.58 | 0.88 | 0.43 | 1.34 | 1.10 | 1.55 | 0.74 | 1.97 | 1.11 | 1.93 |
| 5.75 | 2.86 | 0.83 | 0.72 | 1.45 | 1.06 | 1.67 | 0.81 | 1.28 | 1.09 | 1.32 |
| 5.85 | 1.87 | 0.79 | 0.94 | 1.70 | 1.06 | 1.57 | 0.88 | 0.85 | 1.07 | 0.83 |
| 5.95 | 1.11 | 0.82 | 1.06 | 1.79 | 1.08 | 1.32 | 0.99 | 0.54 | 0.92 | 0.45 |

At 1250 K:

| r (Å) | O–O | O–F | O–Fe | O–Pd | F–F | F–Fe | F–Pd | Fe–Fe | Fe–Pd | Pd–Pd |
| --- | --- | --- | --- | --- | --- | --- | --- | --- | --- | --- |
| 1.65 | 0 | 0 | 0.11 | 0 | 0 | 0.10 | 0 | 0 | 0 | 0 |
| 1.75 | 0 | 0 | 1.92 | 0.12 | 0 | 2.52 | 0.02 | 0 | 0 | 0 |
| 1.85 | 0 | 0 | 6.13 | 5.05 | 0 | 8.02 | 0.25 | 0 | 0 | 0 |
| 1.95 | 0 | 0 | 5.12 | 17.50 | 0 | 8.92 | 0.78 | 0 | 0 | 0 |
| 2.05 | 0 | 0 | 2.10 | 17.46 | 0.01 | 5.42 | 0.78 | 0 | 0 | 0 |
| 2.15 | 0 | 0 | 0.61 | 8.70 | 0.06 | 2.28 | 0.43 | 0 | 0 | 0 |
| 2.25 | 0 | 0.05 | 0.17 | 3.04 | 0.29 | 0.90 | 0.16 | 0 | 0 | 0.01 |
| 2.35 | 0 | 0.15 | 0.07 | 0.99 | 0.78 | 0.33 | 0.08 | 0 | 0 | 0.15 |
| 2.45 | 0 | 0.37 | 0.01 | 0.31 | 1.60 | 0.12 | 0.04 | 0 | 0 | 2.29 |
| 2.55 | 0 | 0.75 | 0 | 0.11 | 2.39 | 0.07 | 0.07 | 0 | 0.01 | 7.09 |
| 2.65 | 0 | 1.08 | 0 | 0.15 | 2.90 | 0.03 | 0.08 | 0 | 0.02 | 11.69 |
| 2.75 | 0 | 1.11 | 0 | 0.14 | 2.99 | 0.02 | 0.16 | 0 | 0.06 | 12.74 |
| 2.85 | 0 | 1.07 | 0 | 0.27 | 2.56 | 0.01 | 0.27 | 0 | 0.17 | 10.92 |
| 2.95 | 0 | 1.02 | 0 | 0.67 | 1.99 | 0.02 | 0.33 | 0 | 0.35 | 6.74 |
| 3.05 | 0 | 0.97 | 0 | 1.16 | 1.44 | 0.02 | 0.48 | 0 | 0.66 | 3.46 |
| 3.15 | 0 | 0.99 | 0 | 2.06 | 1.04 | 0.03 | 0.58 | 0.01 | 0.98 | 1.59 |
| 3.25 | 0 | 1.07 | 0 | 2.56 | 0.74 | 0.07 | 0.64 | 0.03 | 1.17 | 0.63 |
| 3.35 | 0 | 1.02 | 0 | 2.74 | 0.61 | 0.11 | 0.72 | 0.11 | 1.21 | 0.25 |
| 3.45 | 0 | 0.98 | 0 | 2.77 | 0.54 | 0.22 | 0.75 | 0.47 | 1.10 | 0.13 |
| 3.55 | 0 | 0.76 | 0.01 | 2.33 | 0.58 | 0.36 | 0.74 | 1.25 | 0.98 | 0.05 |
| 3.65 | 0.10 | 0.66 | 0 | 1.96 | 0.73 | 0.55 | 0.75 | 2.80 | 0.89 | 0.03 |
| 3.75 | 0.67 | 0.47 | 0.01 | 1.32 | 0.98 | 0.82 | 0.67 | 4.62 | 0.81 | 0.01 |
| 3.85 | 3.27 | 0.48 | 0.04 | 1.00 | 1.15 | 1.21 | 0.66 | 4.80 | 0.70 | 0.01 |
| 3.95 | 6.36 | 0.43 | 0.08 | 0.93 | 1.18 | 1.69 | 0.65 | 3.22 | 0.50 | 0.01 |
| 4.05 | 7.10 | 0.46 | 0.19 | 1.40 | 1.09 | 2.02 | 0.63 | 1.53 | 0.31 | 0.03 |
| 4.15 | 4.73 | 0.49 | 0.31 | 2.30 | 1.03 | 2.33 | 0.62 | 0.56 | 0.26 | 0.07 |
| 4.25 | 2.64 | 0.58 | 0.47 | 3.21 | 0.99 | 2.49 | 0.71 | 0.19 | 0.29 | 0.23 |
| 4.35 | 1.13 | 0.65 | 0.61 | 3.72 | 1.00 | 2.36 | 0.73 | 0.07 | 0.40 | 0.56 |
| 4.45 | 0.56 | 0.72 | 0.65 | 3.94 | 1.04 | 2.10 | 0.77 | 0.05 | 0.56 | 1.23 |
| 4.55 | 0.25 | 0.79 | 0.70 | 3.04 | 1.10 | 1.74 | 0.81 | 0.08 | 0.74 | 1.90 |
| 4.65 | 0.18 | 0.81 | 0.79 | 2.23 | 1.10 | 1.34 | 0.84 | 0.13 | 0.89 | 2.87 |
| 4.75 | 0.15 | 0.80 | 1.02 | 1.28 | 1.11 | 1.00 | 0.88 | 0.31 | 0.93 | 3.14 |
| 4.85 | 0.32 | 0.80 | 1.43 | 0.64 | 1.14 | 0.75 | 0.91 | 0.51 | 1.05 | 3.13 |
| 4.95 | 0.68 | 0.81 | 1.86 | 0.32 | 1.12 | 0.61 | 0.89 | 0.73 | 0.98 | 2.54 |
| 5.05 | 1.14 | 0.83 | 2.17 | 0.16 | 1.13 | 0.55 | 0.86 | 1.13 | 1.03 | 2.12 |
| 5.15 | 1.89 | 0.88 | 2.13 | 0.14 | 1.15 | 0.58 | 0.85 | 1.64 | 1.04 | 1.76 |
| 5.25 | 2.71 | 0.91 | 1.92 | 0.22 | 1.17 | 0.68 | 0.84 | 2.15 | 1.07 | 1.94 |
| 5.35 | 3.41 | 0.91 | 1.29 | 0.46 | 1.13 | 0.78 | 0.85 | 2.50 | 1.13 | 2.17 |
| 5.45 | 3.69 | 0.88 | 0.81 | 0.72 | 1.14 | 0.98 | 0.81 | 2.60 | 1.16 | 2.49 |
| 5.55 | 3.93 | 0.84 | 0.57 | 1.00 | 1.12 | 1.21 | 0.80 | 2.36 | 1.09 | 2.34 |
| 5.65 | 3.35 | 0.85 | 0.56 | 1.28 | 1.10 | 1.41 | 0.80 | 1.95 | 1.17 | 1.85 |
| 5.75 | 2.81 | 0.83 | 0.74 | 1.48 | 1.09 | 1.52 | 0.85 | 1.40 | 1.08 | 1.38 |
| 5.85 | 2.06 | 0.82 | 0.89 | 1.56 | 1.08 | 1.42 | 0.90 | 1.03 | 1.03 | 0.98 |
| 5.95 | 1.43 | 0.83 | 0.97 | 1.55 | 1.07 | 1.27 | 0.96 | 0.76 | 0.86 | 0.59 |

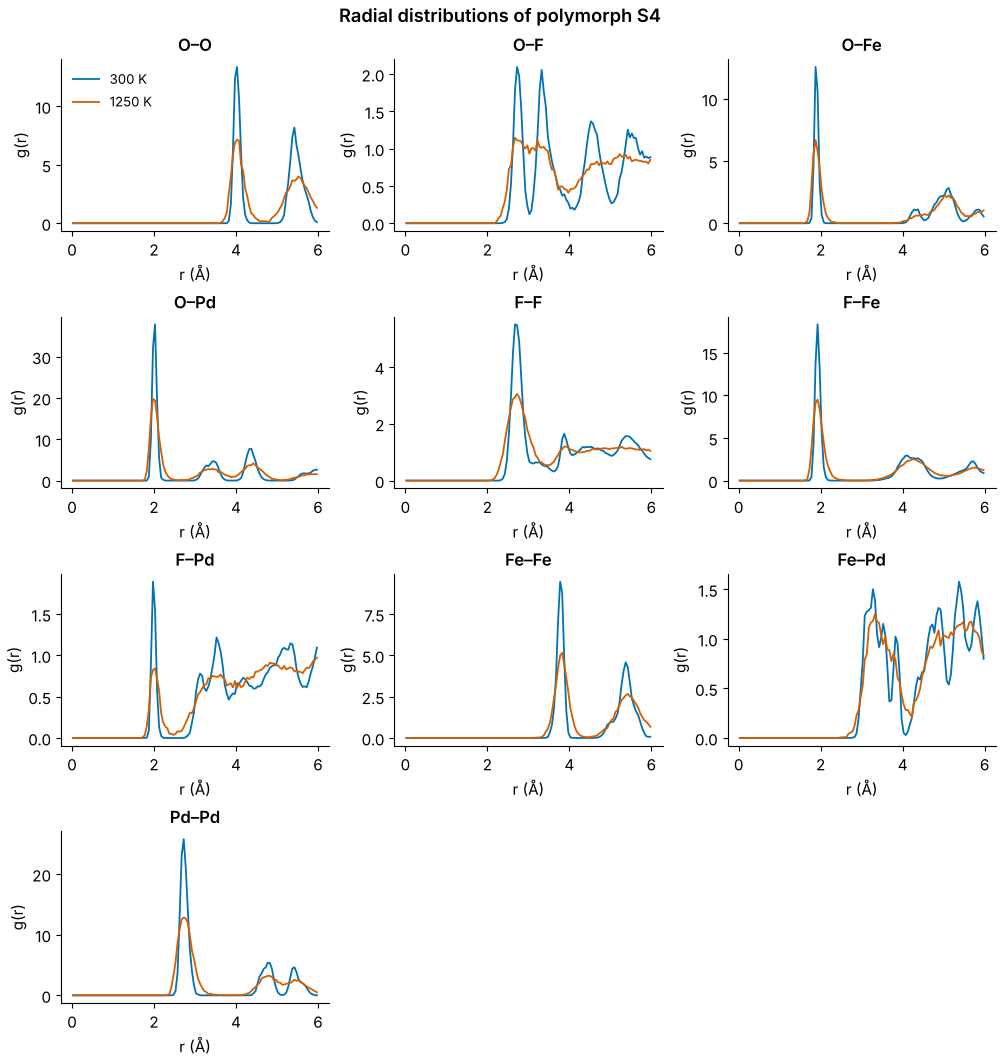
The radial distribution of each pair of elements in polymorph S4, at 300 and 1250 K.

The number of neighbours is the integral of 4πr²ρ g(r) out to the minimum after the first peak, on the finer steps. A peak under 0.8 doesn't count, and a pair is left out unless g(r), smoothed, then falls to under 1 and under 0.6 of the peak within the range gathered.

| T (K) | Pair | Peak (Å) | Height | Minimum (Å) | Of the second round the first | Of the first round the second |
| --- | --- | --- | --- | --- | --- | --- |
| 300 | O–O | 4.03 | 13.4 | 4.50 | 3.00 | 3.00 |
| 550 | O–O | 4.03 | 11.4 | 4.60 | 3.00 | 3.00 |
| 775 | O–O | 4.03 | 9.2 | 4.70 | 3.00 | 3.00 |
| 1000 | O–O | 4.03 | 8.4 | 4.75 | 3.00 | 3.00 |
| 1250 | O–O | 4.03 | 7.1 | 4.75 | 3.01 | 3.01 |
| 300 | O–F | 2.73 | 2.1 | 3.05 | 2.02 | 0.29 |
| 550 | O–F | 2.73 | 1.7 | 3.05 | 2.05 | 0.29 |
| 775 | O–F | 2.73 | 1.5 | 3.05 | 2.08 | 0.30 |
| 1000 | O–F | 2.73 | 1.4 | 3.90 | 5.99 | 0.86 |
| 1250 | O–F | 2.68 | 1.1 | 4.00 | 6.29 | 0.90 |
| 300 | O–Fe | 1.88 | 12.6 | 2.25 | 1.00 | 0.40 |
| 550 | O–Fe | 1.88 | 9.7 | 2.35 | 1.00 | 0.40 |
| 775 | O–Fe | 1.88 | 8.6 | 2.45 | 1.00 | 0.40 |
| 1000 | O–Fe | 1.88 | 7.3 | 2.55 | 1.00 | 0.40 |
| 1250 | O–Fe | 1.88 | 6.7 | 2.60 | 1.00 | 0.40 |
| 300 | O–Pd | 2.02 | 37.8 | 2.45 | 3.00 | 1.50 |
| 550 | O–Pd | 2.02 | 30.9 | 2.50 | 3.00 | 1.50 |
| 775 | O–Pd | 2.02 | 25.6 | 2.65 | 3.00 | 1.50 |
| 1000 | O–Pd | 2.02 | 24.0 | 2.70 | 3.00 | 1.50 |
| 1250 | O–Pd | 1.98 | 19.8 | 2.65 | 2.98 | 1.49 |
| 300 | F–F | 2.68 | 5.5 | 3.65 | 8.02 | 8.02 |
| 550 | F–F | 2.73 | 4.3 | 3.40 | 7.03 | 7.03 |
| 775 | F–F | 2.73 | 3.7 | 3.45 | 7.18 | 7.18 |
| 1000 | F–F | 2.73 | 3.3 | 3.45 | 7.22 | 7.22 |
| 1250 | F–F | 2.73 | 3.0 | 3.50 | 7.39 | 7.39 |
| 300 | F–Fe | 1.93 | 18.3 | 2.45 | 1.86 | 5.20 |
| 550 | F–Fe | 1.93 | 14.8 | 2.55 | 1.86 | 5.20 |
| 775 | F–Fe | 1.93 | 12.6 | 2.75 | 1.86 | 5.20 |
| 1000 | F–Fe | 1.93 | 10.8 | 2.85 | 1.86 | 5.20 |
| 1250 | F–Fe | 1.93 | 9.5 | 2.85 | 1.86 | 5.20 |
| 300 | F–Pd | 1.98 | 1.9 | 2.40 | 0.14 | 0.50 |
| 550 | F–Pd | 1.98 | 1.4 | 2.50 | 0.14 | 0.50 |
| 775 | F–Pd | 1.98 | 1.2 | 2.50 | 0.14 | 0.50 |
| 1000 | F–Pd | 1.98 | 1.0 | 2.50 | 0.14 | 0.50 |
| 300 | Fe–Fe | 3.78 | 9.5 | 4.25 | 4.80 | 4.80 |
| 550 | Fe–Fe | 3.83 | 7.8 | 4.35 | 4.80 | 4.80 |
| 775 | Fe–Fe | 3.83 | 6.6 | 4.40 | 4.80 | 4.80 |
| 1000 | Fe–Fe | 3.78 | 5.9 | 4.45 | 4.80 | 4.80 |
| 1250 | Fe–Fe | 3.83 | 5.2 | 4.50 | 4.82 | 4.82 |
| 300 | Fe–Pd | 3.28 | 1.5 | 4.10 | 1.60 | 2.00 |
| 550 | Fe–Pd | 3.23 | 1.9 | 4.15 | 1.60 | 2.00 |
| 775 | Fe–Pd | 3.28 | 1.6 | 4.15 | 1.60 | 2.01 |
| 1000 | Fe–Pd | 3.28 | 1.4 | 4.15 | 1.61 | 2.01 |
| 1250 | Fe–Pd | 3.33 | 1.3 | 4.20 | 1.66 | 2.07 |
| 300 | Pd–Pd | 2.73 | 25.8 | 3.30 | 6.00 | 6.00 |
| 550 | Pd–Pd | 2.73 | 20.4 | 3.45 | 6.00 | 6.00 |
| 775 | Pd–Pd | 2.73 | 17.4 | 3.75 | 6.00 | 6.00 |
| 1000 | Pd–Pd | 2.73 | 15.7 | 3.65 | 6.00 | 6.00 |
| 1250 | Pd–Pd | 2.73 | 12.8 | 3.90 | 6.00 | 6.00 |

### Vibrational spectra

Each element's spectrum is the power of the Fourier transform of its velocities, in overlapping windows of 4 ps, with the frequencies corrected for the time step. For comparison the 1350 harmonic modes of the same box were found at 0 K by finite displacements, up to 20.2 THz, and none is imaginary beyond 0.3i THz. The difference between the two is from expansion and anharmonic motion.

The spectrum of O in 1/THz, smoothed by a Gaussian of σ = 0.30 THz, up to 22.8 THz and without the empty rows:

| THz | Harmonic | 300 K | 550 K | 775 K | 1000 K | 1250 K |
| --- | --- | --- | --- | --- | --- | --- |
| 0.25 | 0.001 | 0.000 | 0.001 | 0.001 | 0.001 | 0.001 |
| 0.75 | 0.003 | 0.003 | 0.004 | 0.003 | 0.003 | 0.004 |
| 1.25 | 0.010 | 0.012 | 0.012 | 0.010 | 0.013 | 0.015 |
| 1.75 | 0.019 | 0.021 | 0.020 | 0.018 | 0.019 | 0.022 |
| 2.25 | 0.017 | 0.017 | 0.019 | 0.017 | 0.018 | 0.021 |
| 2.75 | 0.017 | 0.016 | 0.018 | 0.017 | 0.019 | 0.022 |
| 3.25 | 0.017 | 0.017 | 0.018 | 0.019 | 0.020 | 0.021 |
| 3.75 | 0.019 | 0.017 | 0.016 | 0.017 | 0.017 | 0.016 |
| 4.25 | 0.012 | 0.013 | 0.013 | 0.013 | 0.013 | 0.015 |
| 4.75 | 0.011 | 0.011 | 0.012 | 0.013 | 0.013 | 0.015 |
| 5.25 | 0.010 | 0.011 | 0.011 | 0.012 | 0.013 | 0.016 |
| 5.75 | 0.010 | 0.012 | 0.013 | 0.012 | 0.014 | 0.015 |
| 6.25 | 0.012 | 0.012 | 0.013 | 0.012 | 0.013 | 0.013 |
| 6.75 | 0.010 | 0.011 | 0.011 | 0.010 | 0.011 | 0.013 |
| 7.25 | 0.009 | 0.009 | 0.009 | 0.009 | 0.010 | 0.013 |
| 7.75 | 0.007 | 0.007 | 0.007 | 0.008 | 0.009 | 0.013 |
| 8.25 | 0.006 | 0.006 | 0.006 | 0.007 | 0.009 | 0.014 |
| 8.75 | 0.005 | 0.005 | 0.005 | 0.007 | 0.009 | 0.016 |
| 9.25 | 0.002 | 0.004 | 0.006 | 0.008 | 0.011 | 0.018 |
| 9.75 | 0.004 | 0.005 | 0.007 | 0.009 | 0.014 | 0.022 |
| 10.25 | 0.003 | 0.005 | 0.008 | 0.012 | 0.018 | 0.028 |
| 10.75 | 0.002 | 0.006 | 0.009 | 0.015 | 0.025 | 0.037 |
| 11.25 | 0.002 | 0.007 | 0.012 | 0.021 | 0.037 | 0.054 |
| 11.75 | 0.002 | 0.009 | 0.017 | 0.034 | 0.060 | 0.082 |
| 12.25 | 0.001 | 0.016 | 0.032 | 0.070 | 0.103 | 0.120 |
| 12.75 | 0.010 | 0.053 | 0.089 | 0.141 | 0.160 | 0.152 |
| 13.25 | 0.065 | 0.173 | 0.195 | 0.214 | 0.199 | 0.169 |
| 13.75 | 0.249 | 0.252 | 0.236 | 0.220 | 0.200 | 0.159 |
| 14.25 | 0.270 | 0.248 | 0.239 | 0.190 | 0.159 | 0.124 |
| 14.75 | 0.234 | 0.250 | 0.181 | 0.128 | 0.097 | 0.084 |
| 15.25 | 0.261 | 0.129 | 0.087 | 0.070 | 0.061 | 0.062 |
| 15.75 | 0.094 | 0.049 | 0.042 | 0.041 | 0.046 | 0.052 |
| 16.25 | 0.024 | 0.020 | 0.027 | 0.033 | 0.043 | 0.048 |
| 16.75 | 0.002 | 0.015 | 0.025 | 0.034 | 0.047 | 0.051 |
| 17.25 | 0.000 | 0.018 | 0.030 | 0.047 | 0.057 | 0.059 |
| 17.75 | 0.002 | 0.028 | 0.048 | 0.072 | 0.066 | 0.066 |
| 18.25 | 0.006 | 0.065 | 0.089 | 0.090 | 0.075 | 0.065 |
| 18.75 | 0.031 | 0.137 | 0.129 | 0.092 | 0.068 | 0.054 |
| 19.25 | 0.174 | 0.152 | 0.108 | 0.070 | 0.048 | 0.040 |
| 19.75 | 0.249 | 0.072 | 0.055 | 0.043 | 0.034 | 0.030 |
| 20.25 | 0.107 | 0.025 | 0.026 | 0.026 | 0.024 | 0.023 |
| 20.75 | 0.007 | 0.014 | 0.017 | 0.018 | 0.018 | 0.018 |
| 21.25 | 0.000 | 0.009 | 0.012 | 0.014 | 0.014 | 0.015 |
| 21.75 | 0.000 | 0.006 | 0.009 | 0.010 | 0.011 | 0.012 |
| 22.25 | 0.000 | 0.004 | 0.007 | 0.008 | 0.009 | 0.010 |
| 22.75 | 0.000 | 0.003 | 0.006 | 0.007 | 0.008 | 0.009 |

The spectrum of F in 1/THz, smoothed by a Gaussian of σ = 0.30 THz, up to 22.8 THz and without the empty rows:

| THz | Harmonic | 300 K | 550 K | 775 K | 1000 K | 1250 K |
| --- | --- | --- | --- | --- | --- | --- |
| 0.25 | 0.003 | 0.001 | 0.003 | 0.002 | 0.002 | 0.002 |
| 0.75 | 0.009 | 0.004 | 0.012 | 0.011 | 0.010 | 0.009 |
| 1.25 | 0.025 | 0.019 | 0.027 | 0.026 | 0.027 | 0.028 |
| 1.75 | 0.044 | 0.046 | 0.043 | 0.045 | 0.047 | 0.053 |
| 2.25 | 0.070 | 0.061 | 0.068 | 0.067 | 0.069 | 0.074 |
| 2.75 | 0.085 | 0.077 | 0.082 | 0.083 | 0.083 | 0.082 |
| 3.25 | 0.081 | 0.077 | 0.077 | 0.081 | 0.086 | 0.084 |
| 3.75 | 0.082 | 0.085 | 0.084 | 0.087 | 0.090 | 0.089 |
| 4.25 | 0.089 | 0.096 | 0.090 | 0.091 | 0.092 | 0.092 |
| 4.75 | 0.093 | 0.101 | 0.098 | 0.097 | 0.098 | 0.097 |
| 5.25 | 0.113 | 0.112 | 0.108 | 0.106 | 0.105 | 0.102 |
| 5.75 | 0.115 | 0.113 | 0.111 | 0.110 | 0.108 | 0.105 |
| 6.25 | 0.106 | 0.108 | 0.110 | 0.106 | 0.107 | 0.104 |
| 6.75 | 0.106 | 0.107 | 0.107 | 0.104 | 0.104 | 0.100 |
| 7.25 | 0.103 | 0.096 | 0.097 | 0.099 | 0.093 | 0.091 |
| 7.75 | 0.072 | 0.074 | 0.075 | 0.078 | 0.076 | 0.077 |
| 8.25 | 0.058 | 0.060 | 0.055 | 0.057 | 0.060 | 0.063 |
| 8.75 | 0.031 | 0.041 | 0.040 | 0.043 | 0.047 | 0.051 |
| 9.25 | 0.019 | 0.029 | 0.033 | 0.035 | 0.039 | 0.042 |
| 9.75 | 0.022 | 0.030 | 0.031 | 0.032 | 0.033 | 0.036 |
| 10.25 | 0.026 | 0.028 | 0.028 | 0.029 | 0.031 | 0.033 |
| 10.75 | 0.022 | 0.024 | 0.025 | 0.026 | 0.029 | 0.031 |
| 11.25 | 0.020 | 0.020 | 0.024 | 0.026 | 0.028 | 0.032 |
| 11.75 | 0.012 | 0.021 | 0.025 | 0.026 | 0.030 | 0.034 |
| 12.25 | 0.006 | 0.025 | 0.027 | 0.030 | 0.034 | 0.035 |
| 12.75 | 0.027 | 0.029 | 0.034 | 0.036 | 0.038 | 0.038 |
| 13.25 | 0.032 | 0.039 | 0.043 | 0.043 | 0.042 | 0.040 |
| 13.75 | 0.048 | 0.050 | 0.049 | 0.046 | 0.044 | 0.041 |
| 14.25 | 0.059 | 0.058 | 0.051 | 0.048 | 0.043 | 0.041 |
| 14.75 | 0.064 | 0.061 | 0.053 | 0.050 | 0.043 | 0.039 |
| 15.25 | 0.063 | 0.070 | 0.052 | 0.046 | 0.039 | 0.034 |
| 15.75 | 0.095 | 0.055 | 0.040 | 0.035 | 0.032 | 0.030 |
| 16.25 | 0.058 | 0.023 | 0.026 | 0.026 | 0.026 | 0.026 |
| 16.75 | 0.005 | 0.013 | 0.022 | 0.023 | 0.024 | 0.023 |
| 17.25 | 0.001 | 0.017 | 0.023 | 0.023 | 0.022 | 0.021 |
| 17.75 | 0.011 | 0.026 | 0.026 | 0.023 | 0.021 | 0.019 |
| 18.25 | 0.034 | 0.031 | 0.024 | 0.021 | 0.018 | 0.017 |
| 18.75 | 0.045 | 0.027 | 0.020 | 0.017 | 0.015 | 0.014 |
| 19.25 | 0.034 | 0.015 | 0.015 | 0.013 | 0.012 | 0.011 |
| 19.75 | 0.009 | 0.008 | 0.010 | 0.010 | 0.009 | 0.009 |
| 20.25 | 0.001 | 0.004 | 0.006 | 0.007 | 0.007 | 0.007 |
| 20.75 | 0.000 | 0.003 | 0.005 | 0.005 | 0.006 | 0.006 |
| 21.25 | 0.000 | 0.002 | 0.004 | 0.004 | 0.005 | 0.005 |
| 21.75 | 0.000 | 0.002 | 0.003 | 0.004 | 0.004 | 0.004 |
| 22.25 | 0.000 | 0.001 | 0.002 | 0.003 | 0.003 | 0.004 |
| 22.75 | 0.000 | 0.001 | 0.002 | 0.002 | 0.003 | 0.003 |

The spectrum of Fe in 1/THz, smoothed by a Gaussian of σ = 0.30 THz, up to 22.8 THz and without the empty rows:

| THz | Harmonic | 300 K | 550 K | 775 K | 1000 K | 1250 K |
| --- | --- | --- | --- | --- | --- | --- |
| 0.25 | 0.004 | 0.001 | 0.001 | 0.001 | 0.002 | 0.001 |
| 0.75 | 0.008 | 0.006 | 0.007 | 0.007 | 0.009 | 0.010 |
| 1.25 | 0.024 | 0.027 | 0.022 | 0.024 | 0.027 | 0.034 |
| 1.75 | 0.051 | 0.059 | 0.048 | 0.053 | 0.054 | 0.066 |
| 2.25 | 0.069 | 0.067 | 0.069 | 0.068 | 0.071 | 0.078 |
| 2.75 | 0.072 | 0.072 | 0.072 | 0.071 | 0.073 | 0.079 |
| 3.25 | 0.062 | 0.064 | 0.063 | 0.069 | 0.074 | 0.081 |
| 3.75 | 0.054 | 0.062 | 0.064 | 0.070 | 0.076 | 0.082 |
| 4.25 | 0.062 | 0.069 | 0.066 | 0.071 | 0.076 | 0.081 |
| 4.75 | 0.063 | 0.071 | 0.069 | 0.075 | 0.080 | 0.087 |
| 5.25 | 0.081 | 0.087 | 0.082 | 0.085 | 0.089 | 0.093 |
| 5.75 | 0.096 | 0.098 | 0.097 | 0.099 | 0.101 | 0.099 |
| 6.25 | 0.094 | 0.098 | 0.104 | 0.105 | 0.106 | 0.105 |
| 6.75 | 0.085 | 0.094 | 0.103 | 0.103 | 0.101 | 0.100 |
| 7.25 | 0.076 | 0.081 | 0.092 | 0.095 | 0.093 | 0.092 |
| 7.75 | 0.067 | 0.072 | 0.080 | 0.085 | 0.086 | 0.085 |
| 8.25 | 0.072 | 0.075 | 0.078 | 0.083 | 0.083 | 0.082 |
| 8.75 | 0.073 | 0.073 | 0.080 | 0.081 | 0.084 | 0.083 |
| 9.25 | 0.064 | 0.075 | 0.088 | 0.088 | 0.087 | 0.081 |
| 9.75 | 0.097 | 0.098 | 0.103 | 0.097 | 0.089 | 0.078 |
| 10.25 | 0.117 | 0.106 | 0.111 | 0.097 | 0.086 | 0.074 |
| 10.75 | 0.124 | 0.110 | 0.103 | 0.086 | 0.075 | 0.062 |
| 11.25 | 0.137 | 0.098 | 0.082 | 0.069 | 0.058 | 0.050 |
| 11.75 | 0.100 | 0.068 | 0.050 | 0.047 | 0.042 | 0.040 |
| 12.25 | 0.026 | 0.033 | 0.028 | 0.031 | 0.032 | 0.032 |
| 12.75 | 0.005 | 0.018 | 0.022 | 0.024 | 0.027 | 0.028 |
| 13.25 | 0.008 | 0.019 | 0.021 | 0.022 | 0.024 | 0.025 |
| 13.75 | 0.018 | 0.021 | 0.021 | 0.021 | 0.022 | 0.022 |
| 14.25 | 0.022 | 0.022 | 0.021 | 0.021 | 0.021 | 0.020 |
| 14.75 | 0.022 | 0.024 | 0.022 | 0.022 | 0.020 | 0.019 |
| 15.25 | 0.024 | 0.030 | 0.023 | 0.021 | 0.018 | 0.017 |
| 15.75 | 0.039 | 0.024 | 0.018 | 0.016 | 0.015 | 0.015 |
| 16.25 | 0.024 | 0.010 | 0.012 | 0.012 | 0.012 | 0.013 |
| 16.75 | 0.002 | 0.006 | 0.009 | 0.010 | 0.011 | 0.011 |
| 17.25 | 0.000 | 0.007 | 0.010 | 0.010 | 0.010 | 0.010 |
| 17.75 | 0.005 | 0.010 | 0.010 | 0.010 | 0.009 | 0.009 |
| 18.25 | 0.012 | 0.012 | 0.010 | 0.009 | 0.008 | 0.008 |
| 18.75 | 0.015 | 0.011 | 0.009 | 0.008 | 0.007 | 0.007 |
| 19.25 | 0.012 | 0.007 | 0.007 | 0.006 | 0.006 | 0.005 |
| 19.75 | 0.006 | 0.004 | 0.004 | 0.004 | 0.004 | 0.004 |
| 20.25 | 0.002 | 0.002 | 0.003 | 0.003 | 0.004 | 0.004 |
| 20.75 | 0.000 | 0.001 | 0.002 | 0.003 | 0.003 | 0.003 |
| 21.25 | 0.000 | 0.001 | 0.002 | 0.002 | 0.002 | 0.003 |
| 21.75 | 0.000 | 0.001 | 0.001 | 0.002 | 0.002 | 0.002 |
| 22.25 | 0.000 | 0.001 | 0.001 | 0.002 | 0.002 | 0.002 |
| 22.75 | 0.000 | 0.001 | 0.001 | 0.001 | 0.002 | 0.002 |

The spectrum of Pd in 1/THz, smoothed by a Gaussian of σ = 0.30 THz, up to 22.8 THz and without the empty rows:

| THz | Harmonic | 300 K | 550 K | 775 K | 1000 K | 1250 K |
| --- | --- | --- | --- | --- | --- | --- |
| 0.25 | 0.010 | 0.002 | 0.005 | 0.004 | 0.004 | 0.008 |
| 0.75 | 0.017 | 0.016 | 0.024 | 0.019 | 0.025 | 0.039 |
| 1.25 | 0.060 | 0.070 | 0.074 | 0.065 | 0.087 | 0.109 |
| 1.75 | 0.110 | 0.117 | 0.118 | 0.110 | 0.123 | 0.156 |
| 2.25 | 0.099 | 0.103 | 0.125 | 0.126 | 0.146 | 0.185 |
| 2.75 | 0.149 | 0.162 | 0.190 | 0.211 | 0.226 | 0.230 |
| 3.25 | 0.245 | 0.241 | 0.236 | 0.251 | 0.233 | 0.206 |
| 3.75 | 0.219 | 0.198 | 0.177 | 0.177 | 0.166 | 0.153 |
| 4.25 | 0.145 | 0.147 | 0.145 | 0.150 | 0.141 | 0.136 |
| 4.75 | 0.125 | 0.126 | 0.127 | 0.135 | 0.125 | 0.122 |
| 5.25 | 0.105 | 0.108 | 0.108 | 0.112 | 0.117 | 0.117 |
| 5.75 | 0.103 | 0.114 | 0.123 | 0.123 | 0.125 | 0.114 |
| 6.25 | 0.120 | 0.124 | 0.129 | 0.122 | 0.118 | 0.098 |
| 6.75 | 0.116 | 0.123 | 0.114 | 0.094 | 0.088 | 0.072 |
| 7.25 | 0.106 | 0.096 | 0.076 | 0.066 | 0.057 | 0.049 |
| 7.75 | 0.061 | 0.057 | 0.046 | 0.047 | 0.039 | 0.034 |
| 8.25 | 0.037 | 0.037 | 0.032 | 0.031 | 0.024 | 0.023 |
| 8.75 | 0.031 | 0.019 | 0.016 | 0.017 | 0.014 | 0.015 |
| 9.25 | 0.011 | 0.009 | 0.009 | 0.010 | 0.010 | 0.011 |
| 9.75 | 0.005 | 0.006 | 0.007 | 0.007 | 0.007 | 0.008 |
| 10.25 | 0.004 | 0.004 | 0.005 | 0.006 | 0.006 | 0.006 |
| 10.75 | 0.003 | 0.004 | 0.004 | 0.004 | 0.005 | 0.006 |
| 11.25 | 0.003 | 0.003 | 0.003 | 0.004 | 0.005 | 0.006 |
| 11.75 | 0.001 | 0.002 | 0.003 | 0.004 | 0.005 | 0.007 |
| 12.25 | 0.000 | 0.001 | 0.003 | 0.005 | 0.007 | 0.008 |
| 12.75 | 0.000 | 0.002 | 0.005 | 0.008 | 0.010 | 0.010 |
| 13.25 | 0.001 | 0.005 | 0.009 | 0.013 | 0.015 | 0.013 |
| 13.75 | 0.005 | 0.012 | 0.017 | 0.019 | 0.018 | 0.013 |
| 14.25 | 0.012 | 0.028 | 0.024 | 0.020 | 0.016 | 0.011 |
| 14.75 | 0.033 | 0.032 | 0.019 | 0.013 | 0.009 | 0.007 |
| 15.25 | 0.034 | 0.015 | 0.008 | 0.007 | 0.005 | 0.005 |
| 15.75 | 0.012 | 0.005 | 0.004 | 0.003 | 0.003 | 0.003 |
| 16.25 | 0.004 | 0.002 | 0.002 | 0.002 | 0.002 | 0.003 |
| 16.75 | 0.000 | 0.001 | 0.001 | 0.002 | 0.002 | 0.002 |
| 17.25 | 0.000 | 0.001 | 0.001 | 0.001 | 0.002 | 0.002 |
| 17.75 | 0.000 | 0.001 | 0.001 | 0.002 | 0.002 | 0.002 |
| 18.25 | 0.000 | 0.001 | 0.001 | 0.002 | 0.002 | 0.002 |
| 18.75 | 0.000 | 0.002 | 0.002 | 0.002 | 0.002 | 0.001 |
| 19.25 | 0.002 | 0.003 | 0.002 | 0.001 | 0.001 | 0.001 |
| 19.75 | 0.004 | 0.001 | 0.001 | 0.001 | 0.001 | 0.001 |
| 20.25 | 0.002 | 0.001 | 0.001 | 0.001 | 0.001 | 0.001 |
| 20.75 | 0.000 | 0.000 | 0.000 | 0.000 | 0.000 | 0.001 |

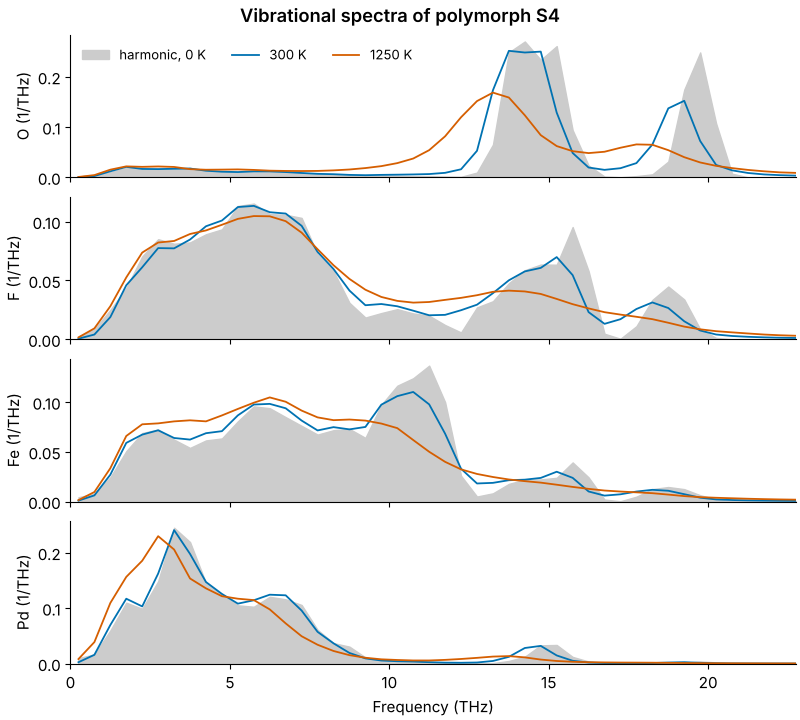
Each element's vibrational spectrum in polymorph S4, from its velocities at 300 and 1250 K, over the harmonic spectrum of the same box at 0 K (grey). Each curve has an area of 1.

Each element's mean frequency is the first moment of its spectrum before smoothing, from 0.2 THz to a quarter above the highest harmonic mode. Broad tails count in it, so it can rise while the peaks fall. The table has it in THz, with the error from the scatter between parts of the run, and its change from the harmonic one.

| Element | Harmonic | 300 K | 550 K | 775 K | 1000 K | 1250 K |
| --- | --- | --- | --- | --- | --- | --- |
| O | 14.97 | 14.53 ± 0.06 (−2.9%) | 14.38 ± 0.06 (−3.9%) | 14.18 ± 0.05 (−5.3%) | 13.83 ± 0.06 (−7.6%) | 13.50 ± 0.04 (−9.8%) |
| F | 8.57 | 8.54 ± 0.06 (−0.4%) | 8.44 ± 0.03 (−1.6%) | 8.37 ± 0.05 (−2.3%) | 8.27 ± 0.04 (−3.5%) | 8.21 ± 0.03 (−4.2%) |
| Fe | 8.23 | 8.07 ± 0.02 (−2.0%) | 8.05 ± 0.01 (−2.2%) | 7.94 ± 0.04 (−3.6%) | 7.78 ± 0.02 (−5.5%) | 7.59 ± 0.03 (−7.8%) |
| Pd | 5.09 | 5.06 ± 0.05 (−0.6%) | 4.88 ± 0.03 (−4.1%) | 4.86 ± 0.05 (−4.5%) | 4.72 ± 0.01 (−7.4%) | 4.47 ± 0.01 (−12.3%) |

In the heating the potential warned, for 65% of the configurations, that its answers are less reliable.

In the runs beside the melt the potential warned, for 49% of the configurations, that its answers are less reliable.

In the runs at fixed temperatures the potential warned, for 79% of the configurations, that its answers are less reliable.

## Ion migration in Fe5Pd4O2F14, polymorph S4

Barriers to a vacancy's hops by the climbing-image nudged elastic band, and its diffusion by molecular dynamics, in a learned interatomic potential that is given the cell's charge. It asks whether any ion moves easily enough to conduct. Only single vacancies are followed. Interstitials, the cost of making a vacancy, its trapping by dopants, grain boundaries and electronic conduction are left out, and the nuclei are classical. In the r²SCAN+rVV10 relaxation this structure had no gap, though another spin order or a hybrid functional may open one. In a true metal the charges are only nominal, and a real vacancy would be screened. Runs with vacancies were made only for F, which needn't be the most mobile ion. No barrier was checked in DFT.

### The cell

The hops below are between the numbered atoms of the cell as the potential relaxed it.

Relaxed again in the learned potential, the cell has 50 atoms, with a = 5.374, b = 5.375 and c = 28.392 Å, α = 84.8°, β = 84.9° and γ = 63.5°. Its volume is 14.591 Å³ per atom, 2.5% more than in r²SCAN+rVV10. This is the smallest cell with its shortest edges, and all directions below refer to it.

(This table is printed above, under “Molecular dynamics of Fe5Pd4O2F14, polymorph S4”.)

### Hops of an F vacancy

Taking out one F ion leaves a cell of charge +1, by the nominal charges, and that was given to the potential. The box was 3×2×1 cells, with 300 sites and a width of 9.6 Å. All energies are differences at one charge. In P-1 the cell's 28 F sites are of 14 kinds, with 347 distinct hops of up to 6.5 Å. The shortest, and any others needed to join the sites, were calculated, 49 in all. A longer hop, or a way through another element's sites, can be easier, so the barriers below are upper bounds in that respect.

For each hop both ends were relaxed, and a band of seven images between them was relaxed with its highest image climbing to the saddle, until no nudged force was over 0.03 eV/Å. Each band follows, with the moving ion's fractional coordinates. Energies are measured from the lowest point of all the bands, which is the vacancy's lowest form and can lie between two sites. A band can settle on a ridge or fail to converge, so those that failed, and those within 0.25 eV of the highest crossing, were tried twice more from other starts. The lowest is kept.

Hop 1 takes the ion from the site of atom 32 in cell [−1 0 0] to that of atom 16. At the highest image its neighbours are Fe at 1.81, F at 2.68, F at 2.70, Fe at 2.95, Fe at 3.09, F at 3.16 Å. The tries that converged had saddles at 0.997, 0.998 and 0.998 eV.

| Path (Å) | x | y | z | Energy (eV) |
| --- | --- | --- | --- | --- |
| 0.00 | -0.403 | 0.938 | 0.880 | 0.492 |
| 0.37 | -0.380 | 0.932 | 0.878 | 0.498 |
| 0.74 | -0.335 | 0.898 | 0.875 | 0.631 |
| 1.11 | -0.277 | 0.849 | 0.874 | 0.929 |
| 1.47 | -0.219 | 0.797 | 0.874 | 0.997 |
| 1.89 | -0.151 | 0.734 | 0.873 | 0.910 |
| 2.32 | -0.085 | 0.673 | 0.874 | 0.610 |
| 2.76 | -0.031 | 0.632 | 0.876 | 0.433 |
| 3.21 | 0.001 | 0.609 | 0.879 | 0.420 |

Hop 2 takes the ion from the site of atom 17 in cell [0 1 0] to that of atom 11. At the highest image its neighbours are Fe at 1.81, F at 2.68, F at 2.69, Fe at 2.92, Fe at 3.11, F at 3.14 Å. The tries that converged had saddles at 1.007, 1.009 and 1.007 eV.

| Path (Å) | x | y | z | Energy (eV) |
| --- | --- | --- | --- | --- |
| 0.00 | 0.605 | 1.008 | 0.379 | 0.424 |
| 0.46 | 0.627 | 0.975 | 0.376 | 0.431 |
| 0.92 | 0.665 | 0.921 | 0.374 | 0.600 |
| 1.37 | 0.730 | 0.852 | 0.374 | 0.924 |
| 1.81 | 0.796 | 0.780 | 0.374 | 1.007 |
| 2.19 | 0.849 | 0.721 | 0.374 | 0.913 |
| 2.56 | 0.901 | 0.662 | 0.375 | 0.597 |
| 2.95 | 0.932 | 0.621 | 0.378 | 0.491 |
| 3.34 | 0.936 | 0.599 | 0.379 | 0.492 |

Hop 3 takes the ion from the site of atom 18 in cell [0 0 0] to that of atom 12. At the highest image its neighbours are Fe at 1.82, Pd at 2.60, O at 2.90, F at 2.90, Pd at 3.16, F at 3.22 Å. The tries that converged had saddles at 0.633, 0.637 and 0.634 eV.

| Path (Å) | x | y | z | Energy (eV) |
| --- | --- | --- | --- | --- |
| 0.00 | 0.572 | 0.557 | 0.678 | 0.493 |
| 0.55 | 0.543 | 0.609 | 0.672 | 0.554 |
| 1.09 | 0.510 | 0.682 | 0.659 | 0.633 |
| 1.41 | 0.490 | 0.725 | 0.651 | 0.596 |
| 1.73 | 0.472 | 0.768 | 0.643 | 0.503 |
| 2.05 | 0.454 | 0.810 | 0.636 | 0.351 |
| 2.37 | 0.437 | 0.850 | 0.629 | 0.145 |
| 2.71 | 0.430 | 0.880 | 0.623 | 0.029 |
| 3.06 | 0.428 | 0.894 | 0.621 | 0.014 |

Hop 4 takes the ion from the site of atom 28 in cell [0 0 0] to that of atom 16. At the highest image its neighbours are Fe at 1.82, Pd at 2.53, O at 2.88, F at 2.89, Pd at 3.13, F at 3.32 Å. The tries that converged had saddles at 0.629, 0.629 and 0.627 eV.

| Path (Å) | x | y | z | Energy (eV) |
| --- | --- | --- | --- | --- |
| 0.00 | 0.446 | 0.422 | 0.822 | 0.487 |
| 0.36 | 0.420 | 0.441 | 0.824 | 0.501 |
| 0.72 | 0.371 | 0.464 | 0.831 | 0.588 |
| 1.09 | 0.319 | 0.489 | 0.839 | 0.627 |
| 1.49 | 0.265 | 0.516 | 0.849 | 0.585 |
| 1.90 | 0.210 | 0.541 | 0.859 | 0.446 |
| 2.31 | 0.158 | 0.563 | 0.868 | 0.210 |
| 2.71 | 0.119 | 0.575 | 0.876 | 0.027 |
| 3.10 | 0.102 | 0.577 | 0.878 | 0.000 |

Hop 5 takes the ion from the site of atom 22 in cell [0 0 0] to that of atom 6. At the highest image its neighbours are Fe at 1.84, F at 2.60, F at 2.66, Fe at 2.76, Fe at 2.81, F at 2.89 Å. The tries that converged had saddles at 0.915, 0.919 and 0.915 eV.

| Path (Å) | x | y | z | Energy (eV) |
| --- | --- | --- | --- | --- |
| 0.00 | 0.247 | 0.817 | 0.531 | 0.497 |
| 0.57 | 0.239 | 0.818 | 0.527 | 0.503 |
| 1.14 | 0.211 | 0.818 | 0.518 | 0.653 |
| 1.71 | 0.188 | 0.788 | 0.503 | 0.915 |
| 2.13 | 0.171 | 0.770 | 0.492 | 0.787 |
| 2.55 | 0.164 | 0.744 | 0.481 | 0.560 |
| 2.97 | 0.172 | 0.712 | 0.475 | 0.490 |
| 3.38 | 0.181 | 0.684 | 0.471 | 0.471 |
| 3.78 | 0.190 | 0.662 | 0.467 | 0.476 |

Hop 6 takes the ion from the site of atom 26 in cell [0 0 1] to that of atom 21. At the highest image its neighbours are Fe at 1.84, F at 2.60, F at 2.66, Fe at 2.79, Fe at 2.82, F at 2.90 Å. The tries that converged had saddles at 0.922, 0.926 and 0.925 eV.

| Path (Å) | x | y | z | Energy (eV) |
| --- | --- | --- | --- | --- |
| 0.00 | 0.334 | 0.813 | 1.032 | 0.468 |
| 0.38 | 0.312 | 0.822 | 1.028 | 0.467 |
| 0.76 | 0.285 | 0.830 | 1.024 | 0.490 |
| 1.16 | 0.255 | 0.836 | 1.018 | 0.567 |
| 1.55 | 0.231 | 0.828 | 1.008 | 0.794 |
| 1.96 | 0.213 | 0.812 | 0.997 | 0.922 |
| 2.47 | 0.185 | 0.793 | 0.984 | 0.716 |
| 2.99 | 0.181 | 0.766 | 0.973 | 0.515 |
| 3.53 | 0.185 | 0.753 | 0.969 | 0.497 |

Hop 7 takes the ion from the site of atom 12 in cell [0 0 0] to that of atom 8. At the highest image its neighbours are Fe at 1.80, F at 2.81, F at 2.87, Fe at 2.88, F at 2.89, O at 2.96 Å. The tries that converged had saddles at 0.943, 0.942 and 0.942 eV.

| Path (Å) | x | y | z | Energy (eV) |
| --- | --- | --- | --- | --- |
| 0.00 | 0.473 | 0.943 | 0.614 | 0.396 |
| 0.36 | 0.495 | 0.952 | 0.612 | 0.409 |
| 0.74 | 0.525 | 0.964 | 0.610 | 0.494 |
| 1.13 | 0.578 | 0.973 | 0.609 | 0.699 |
| 1.53 | 0.640 | 0.978 | 0.608 | 0.883 |
| 1.94 | 0.706 | 0.982 | 0.608 | 0.942 |
| 2.43 | 0.787 | 0.988 | 0.607 | 0.793 |
| 2.91 | 0.856 | 0.996 | 0.608 | 0.517 |
| 3.38 | 0.880 | 1.004 | 0.612 | 0.492 |

Hop 8 takes the ion from the site of atom 16 in cell [0 0 0] to that of atom 10. At the highest image its neighbours are Fe at 1.80, F at 2.84, F at 2.86, Fe at 2.90, F at 2.90, O at 2.96 Å. The tries that converged had saddles at 0.965, 0.962 and 0.970 eV.

| Path (Å) | x | y | z | Energy (eV) |
| --- | --- | --- | --- | --- |
| 0.00 | 0.054 | 0.535 | 0.884 | 0.415 |
| 0.42 | 0.046 | 0.511 | 0.887 | 0.427 |
| 0.83 | 0.033 | 0.480 | 0.890 | 0.521 |
| 1.23 | 0.023 | 0.428 | 0.891 | 0.731 |
| 1.63 | 0.017 | 0.367 | 0.891 | 0.904 |
| 2.02 | 0.012 | 0.304 | 0.892 | 0.962 |
| 2.54 | 0.006 | 0.220 | 0.893 | 0.815 |
| 3.06 | -0.003 | 0.145 | 0.892 | 0.515 |
| 3.59 | -0.009 | 0.118 | 0.887 | 0.493 |

Hop 9 takes the ion from the site of atom 10 in cell [1 0 0] to that of atom 5. At the highest image its neighbours are Fe at 1.80, F at 2.68, F at 2.70, F at 2.82, F at 2.94, Fe at 3.00 Å. The tries that converged had saddles at 0.925, 0.926 and 0.920 eV.

| Path (Å) | x | y | z | Energy (eV) |
| --- | --- | --- | --- | --- |
| 0.00 | 0.997 | 0.111 | 0.889 | 0.495 |
| 0.56 | 0.978 | 0.128 | 0.893 | 0.512 |
| 1.12 | 0.925 | 0.154 | 0.904 | 0.751 |
| 1.70 | 0.855 | 0.177 | 0.917 | 0.920 |
| 2.16 | 0.798 | 0.195 | 0.929 | 0.849 |
| 2.63 | 0.743 | 0.211 | 0.940 | 0.626 |
| 3.10 | 0.695 | 0.219 | 0.948 | 0.444 |
| 3.58 | 0.669 | 0.210 | 0.952 | 0.406 |
| 4.06 | 0.654 | 0.201 | 0.954 | 0.416 |

Hop 10 takes the ion from the site of atom 30 in cell [0 1 0] to that of atom 6. At the highest image its neighbours are Fe at 1.80, F at 2.67, F at 2.69, F at 2.82, F at 2.89, Fe at 3.04 Å. The tries that converged had saddles at 0.927, 0.936 and 0.929 eV.

| Path (Å) | x | y | z | Energy (eV) |
| --- | --- | --- | --- | --- |
| 0.00 | 0.111 | 0.997 | 0.390 | 0.496 |
| 0.41 | 0.124 | 0.981 | 0.392 | 0.506 |
| 0.81 | 0.143 | 0.947 | 0.399 | 0.639 |
| 1.21 | 0.160 | 0.899 | 0.408 | 0.862 |
| 1.61 | 0.177 | 0.848 | 0.417 | 0.927 |
| 2.12 | 0.196 | 0.785 | 0.429 | 0.831 |
| 2.64 | 0.212 | 0.725 | 0.442 | 0.562 |
| 3.18 | 0.218 | 0.675 | 0.449 | 0.405 |
| 3.73 | 0.207 | 0.654 | 0.453 | 0.397 |

Hop 11 takes the ion from the site of atom 32 in cell [0 −1 0] to that of atom 5. At the highest image its neighbours are Fe at 1.83, Fe at 2.62, F at 2.64, F at 2.69, F at 2.84, Fe at 2.95 Å. The tries that converged had saddles at 0.866, 0.859 and 0.860 eV.

| Path (Å) | x | y | z | Energy (eV) |
| --- | --- | --- | --- | --- |
| 0.00 | 0.534 | 0.025 | 0.894 | 0.496 |
| 0.37 | 0.526 | 0.052 | 0.898 | 0.495 |
| 0.74 | 0.523 | 0.079 | 0.902 | 0.522 |
| 1.11 | 0.520 | 0.114 | 0.908 | 0.604 |
| 1.49 | 0.531 | 0.138 | 0.918 | 0.780 |
| 1.87 | 0.546 | 0.156 | 0.928 | 0.859 |
| 2.39 | 0.570 | 0.183 | 0.941 | 0.690 |
| 2.91 | 0.598 | 0.199 | 0.951 | 0.448 |
| 3.41 | 0.612 | 0.200 | 0.955 | 0.420 |

Hop 12 takes the ion from the site of atom 29 in cell [1 0 0] to that of atom 25. At the highest image its neighbours are Fe at 1.83, Fe at 2.59, F at 2.65, F at 2.69, F at 2.84, Fe at 2.91 Å. The tries that converged had saddles at 0.849, 0.855 and 0.852 eV.

| Path (Å) | x | y | z | Energy (eV) |
| --- | --- | --- | --- | --- |
| 0.00 | 0.988 | 0.457 | 0.608 | 0.496 |
| 0.42 | 0.956 | 0.468 | 0.603 | 0.492 |
| 0.84 | 0.924 | 0.471 | 0.599 | 0.517 |
| 1.25 | 0.888 | 0.472 | 0.593 | 0.585 |
| 1.66 | 0.857 | 0.464 | 0.584 | 0.756 |
| 2.07 | 0.836 | 0.448 | 0.573 | 0.849 |
| 2.62 | 0.807 | 0.424 | 0.559 | 0.650 |
| 3.16 | 0.794 | 0.399 | 0.549 | 0.436 |
| 3.68 | 0.797 | 0.387 | 0.546 | 0.423 |

Hop 13 takes the ion from the site of atom 30 in cell [1 0 0] to that of atom 7. At the highest image its neighbours are Fe at 1.80, F at 2.64, F at 2.72, F at 2.77, Fe at 2.97, F at 3.10 Å. The tries that converged had saddles at 0.910, 0.913 and 0.907 eV.

| Path (Å) | x | y | z | Energy (eV) |
| --- | --- | --- | --- | --- |
| 0.00 | 1.069 | 0.041 | 0.393 | 0.474 |
| 0.46 | 1.040 | 0.077 | 0.397 | 0.479 |
| 0.92 | 1.007 | 0.115 | 0.406 | 0.566 |
| 1.37 | 0.966 | 0.129 | 0.417 | 0.811 |
| 1.81 | 0.921 | 0.144 | 0.429 | 0.907 |
| 2.26 | 0.863 | 0.166 | 0.439 | 0.840 |
| 2.71 | 0.803 | 0.189 | 0.449 | 0.610 |
| 3.16 | 0.757 | 0.203 | 0.456 | 0.421 |
| 3.62 | 0.744 | 0.197 | 0.459 | 0.395 |

Hop 14 takes the ion from the site of atom 15 in cell [0 −1 0] to that of atom 13. At the highest image its neighbours are Fe at 1.80, F at 2.66, F at 2.73, F at 2.77, Fe at 3.01, F at 3.05 Å. The tries that converged had saddles at 0.905, 0.913 and 0.904 eV.

| Path (Å) | x | y | z | Energy (eV) |
| --- | --- | --- | --- | --- |
| 0.00 | 0.961 | -0.070 | 0.108 | 0.469 |
| 0.48 | 0.927 | -0.038 | 0.104 | 0.471 |
| 0.95 | 0.888 | 0.000 | 0.097 | 0.544 |
| 1.43 | 0.871 | 0.045 | 0.085 | 0.801 |
| 1.91 | 0.854 | 0.095 | 0.072 | 0.904 |
| 2.37 | 0.831 | 0.153 | 0.061 | 0.825 |
| 2.84 | 0.808 | 0.213 | 0.051 | 0.581 |
| 3.32 | 0.796 | 0.254 | 0.044 | 0.424 |
| 3.82 | 0.801 | 0.257 | 0.042 | 0.416 |

Hop 15 takes the ion from the site of atom 21 in cell [1 0 0] to that of atom 14. At the highest image its neighbours are Fe at 1.79, F at 2.67, F at 2.70, F at 2.76, Fe at 2.99, F at 3.07 Å. The tries that converged had saddles at 0.998, 0.998 and 1.000 eV.

| Path (Å) | x | y | z | Energy (eV) |
| --- | --- | --- | --- | --- |
| 0.00 | 1.165 | 0.727 | 0.963 | 0.556 |
| 0.39 | 1.146 | 0.707 | 0.964 | 0.570 |
| 0.77 | 1.120 | 0.688 | 0.966 | 0.629 |
| 1.15 | 1.072 | 0.679 | 0.968 | 0.778 |
| 1.53 | 1.013 | 0.677 | 0.969 | 0.942 |
| 1.91 | 0.951 | 0.673 | 0.970 | 0.998 |
| 2.45 | 0.865 | 0.663 | 0.970 | 0.878 |
| 2.99 | 0.785 | 0.651 | 0.970 | 0.553 |
| 3.55 | 0.745 | 0.652 | 0.967 | 0.469 |

Hop 16 takes the ion from the site of atom 23 in cell [0 −1 0] to that of atom 7. At the highest image its neighbours are Fe at 1.79, F at 2.67, F at 2.69, F at 2.75, Fe at 3.02, F at 3.09 Å. The tries that converged had saddles at 1.021, 1.020 and 1.020 eV.

| Path (Å) | x | y | z | Energy (eV) |
| --- | --- | --- | --- | --- |
| 0.00 | 0.656 | -0.261 | 0.468 | 0.475 |
| 0.43 | 0.653 | -0.236 | 0.469 | 0.507 |
| 0.86 | 0.658 | -0.180 | 0.470 | 0.717 |
| 1.27 | 0.667 | -0.117 | 0.471 | 0.948 |
| 1.68 | 0.675 | -0.052 | 0.470 | 1.020 |
| 2.17 | 0.681 | 0.027 | 0.469 | 0.940 |
| 2.67 | 0.688 | 0.099 | 0.467 | 0.707 |
| 3.16 | 0.710 | 0.145 | 0.465 | 0.586 |
| 3.65 | 0.732 | 0.177 | 0.463 | 0.560 |

Hop 17 takes the ion from the site of atom 17 in cell [0 0 0] to that of atom 7. At the highest image its neighbours are Fe at 1.84, F at 2.62, F at 2.66, Fe at 2.66, F at 2.78, Fe at 2.82 Å. The tries that converged had saddles at 0.953, 0.946 and 0.946 eV.

| Path (Å) | x | y | z | Energy (eV) |
| --- | --- | --- | --- | --- |
| 0.00 | 0.548 | 0.098 | 0.391 | 0.475 |
| 0.59 | 0.538 | 0.125 | 0.396 | 0.491 |
| 1.21 | 0.534 | 0.168 | 0.408 | 0.674 |
| 1.83 | 0.573 | 0.190 | 0.424 | 0.946 |
| 2.25 | 0.596 | 0.206 | 0.435 | 0.813 |
| 2.69 | 0.626 | 0.215 | 0.445 | 0.579 |
| 3.13 | 0.661 | 0.208 | 0.451 | 0.505 |
| 3.57 | 0.685 | 0.207 | 0.455 | 0.483 |
| 4.01 | 0.709 | 0.200 | 0.458 | 0.492 |

Hop 18 takes the ion from the site of atom 27 in cell [0 0 0] to that of atom 13. At the highest image its neighbours are Fe at 1.83, F at 2.60, Fe at 2.67, F at 2.67, F at 2.81, Fe at 2.85 Å. The tries that converged had saddles at 0.962, 0.958 and 0.949 eV.

| Path (Å) | x | y | z | Energy (eV) |
| --- | --- | --- | --- | --- |
| 0.00 | 0.911 | 0.447 | 0.111 | 0.470 |
| 0.60 | 0.878 | 0.454 | 0.104 | 0.493 |
| 1.20 | 0.834 | 0.455 | 0.093 | 0.692 |
| 1.81 | 0.809 | 0.417 | 0.078 | 0.949 |
| 2.22 | 0.793 | 0.396 | 0.067 | 0.833 |
| 2.62 | 0.783 | 0.372 | 0.057 | 0.599 |
| 3.04 | 0.788 | 0.340 | 0.050 | 0.510 |
| 3.46 | 0.797 | 0.314 | 0.046 | 0.486 |
| 3.88 | 0.796 | 0.297 | 0.043 | 0.494 |

Hop 19 takes the ion from the site of atom 21 in cell [0 0 −1] to that of atom 9. At the highest image its neighbours are Fe at 1.80, F at 2.63, F at 2.65, F at 2.67, Fe at 2.91, F at 3.01 Å. The tries that converged had saddles at 1.108, 1.107 and 1.113 eV.

| Path (Å) | x | y | z | Energy (eV) |
| --- | --- | --- | --- | --- |
| 0.00 | 0.186 | 0.718 | -0.036 | 0.560 |
| 0.51 | 0.181 | 0.694 | -0.031 | 0.560 |
| 1.02 | 0.166 | 0.664 | -0.024 | 0.627 |
| 1.54 | 0.168 | 0.604 | -0.012 | 0.918 |
| 2.07 | 0.185 | 0.540 | 0.001 | 1.107 |
| 2.52 | 0.202 | 0.481 | 0.012 | 1.015 |
| 2.99 | 0.223 | 0.423 | 0.023 | 0.700 |
| 3.47 | 0.250 | 0.380 | 0.030 | 0.498 |
| 3.95 | 0.265 | 0.358 | 0.033 | 0.470 |

Hop 20 takes the ion from the site of atom 20 in cell [0 0 0] to that of atom 6. At the highest image its neighbours are Fe at 1.80, F at 2.61, F at 2.69, F at 2.86, F at 2.98, Fe at 3.01 Å. The tries that converged had saddles at 1.102, 1.096 and 1.100 eV.

| Path (Å) | x | y | z | Energy (eV) |
| --- | --- | --- | --- | --- |
| 0.00 | 0.332 | 0.292 | 0.531 | 0.495 |
| 0.36 | 0.313 | 0.307 | 0.527 | 0.508 |
| 0.72 | 0.289 | 0.330 | 0.521 | 0.588 |
| 1.10 | 0.267 | 0.363 | 0.512 | 0.816 |
| 1.49 | 0.252 | 0.402 | 0.501 | 1.034 |
| 1.89 | 0.236 | 0.447 | 0.490 | 1.096 |
| 2.45 | 0.206 | 0.524 | 0.477 | 0.918 |
| 3.00 | 0.189 | 0.592 | 0.467 | 0.611 |
| 3.54 | 0.192 | 0.615 | 0.462 | 0.560 |

Hop 21 takes the ion from the site of atom 26 in cell [0 0 1] to that of atom 14. At the highest image its neighbours are Fe at 1.80, F at 2.60, F at 2.69, F at 2.84, F at 3.03, Fe at 3.05 Å. The tries that converged had saddles at 1.103, 1.103 and 1.101 eV.

| Path (Å) | x | y | z | Energy (eV) |
| --- | --- | --- | --- | --- |
| 0.00 | 0.384 | 0.813 | 1.038 | 0.556 |
| 0.42 | 0.399 | 0.814 | 1.034 | 0.580 |
| 0.85 | 0.440 | 0.809 | 1.028 | 0.737 |
| 1.29 | 0.501 | 0.787 | 1.019 | 1.019 |
| 1.74 | 0.562 | 0.763 | 1.009 | 1.101 |
| 2.20 | 0.613 | 0.744 | 0.996 | 0.987 |
| 2.66 | 0.657 | 0.725 | 0.984 | 0.684 |
| 3.13 | 0.691 | 0.691 | 0.975 | 0.520 |
| 3.62 | 0.712 | 0.661 | 0.969 | 0.497 |

Hop 22 takes the ion from the site of atom 20 in cell [0 0 0] to that of atom 7. At the highest image its neighbours are Fe at 1.81, F at 2.63, F at 2.65, F at 2.72, Fe at 2.90, F at 2.99 Å. The tries that converged had saddles at 1.108, 1.097 and 1.096 eV.

| Path (Å) | x | y | z | Energy (eV) |
| --- | --- | --- | --- | --- |
| 0.00 | 0.357 | 0.268 | 0.533 | 0.476 |
| 0.49 | 0.375 | 0.251 | 0.530 | 0.500 |
| 0.98 | 0.413 | 0.223 | 0.524 | 0.659 |
| 1.46 | 0.473 | 0.200 | 0.513 | 0.989 |
| 1.92 | 0.534 | 0.181 | 0.502 | 1.096 |
| 2.47 | 0.602 | 0.162 | 0.488 | 0.895 |
| 3.02 | 0.667 | 0.161 | 0.477 | 0.610 |
| 3.58 | 0.696 | 0.179 | 0.470 | 0.565 |
| 4.14 | 0.721 | 0.187 | 0.465 | 0.572 |

Hop 23 takes the ion from the site of atom 32 in cell [0 0 0] to that of atom 14. At the highest image its neighbours are Fe at 1.81, F at 2.60, F at 2.61, F at 2.73, Fe at 2.82, F at 2.95 Å. The tries that converged had saddles at 1.160, 1.160 and 1.163 eV.

| Path (Å) | x | y | z | Energy (eV) |
| --- | --- | --- | --- | --- |
| 0.00 | 0.556 | 0.960 | 0.887 | 0.562 |
| 0.58 | 0.543 | 0.951 | 0.892 | 0.578 |
| 1.15 | 0.542 | 0.910 | 0.905 | 0.881 |
| 1.70 | 0.571 | 0.845 | 0.918 | 1.160 |
| 2.16 | 0.595 | 0.793 | 0.930 | 1.039 |
| 2.61 | 0.620 | 0.744 | 0.942 | 0.720 |
| 3.06 | 0.658 | 0.704 | 0.951 | 0.504 |
| 3.53 | 0.693 | 0.677 | 0.957 | 0.433 |
| 4.01 | 0.718 | 0.659 | 0.961 | 0.423 |

Hop 24 takes the ion from the site of atom 29 in cell [0 0 0] to that of atom 20. At the highest image its neighbours are Fe at 1.81, F at 2.59, F at 2.61, Fe at 2.76, F at 2.78, F at 2.91 Å. The tries that converged had saddles at 1.153, 1.161 and 1.158 eV.

| Path (Å) | x | y | z | Energy (eV) |
| --- | --- | --- | --- | --- |
| 0.00 | 0.043 | 0.438 | 0.614 | 0.571 |
| 0.57 | 0.050 | 0.452 | 0.610 | 0.583 |
| 1.15 | 0.084 | 0.460 | 0.598 | 0.815 |
| 1.75 | 0.153 | 0.433 | 0.584 | 1.153 |
| 2.23 | 0.208 | 0.410 | 0.571 | 1.024 |
| 2.71 | 0.260 | 0.383 | 0.558 | 0.673 |
| 3.21 | 0.299 | 0.343 | 0.549 | 0.482 |
| 3.70 | 0.322 | 0.309 | 0.543 | 0.432 |
| 4.19 | 0.338 | 0.282 | 0.539 | 0.423 |

Hop 25 takes the ion from the site of atom 27 in cell [0 1 0] to that of atom 15. At the highest image its neighbours are Fe at 1.80, F at 2.61, F at 2.64, F at 2.75, O at 2.94, Fe at 2.96 Å. The tries that converged had saddles at 1.109, 1.111 and 1.110 eV.

| Path (Å) | x | y | z | Energy (eV) |
| --- | --- | --- | --- | --- |
| 0.00 | 0.931 | 1.428 | 0.118 | 0.417 |
| 0.39 | 0.924 | 1.399 | 0.121 | 0.449 |
| 0.79 | 0.916 | 1.346 | 0.124 | 0.642 |
| 1.20 | 0.918 | 1.278 | 0.125 | 0.994 |
| 1.63 | 0.923 | 1.206 | 0.125 | 1.109 |
| 2.15 | 0.927 | 1.121 | 0.124 | 1.010 |
| 2.69 | 0.935 | 1.040 | 0.123 | 0.668 |
| 3.24 | 0.963 | 0.967 | 0.118 | 0.514 |
| 3.80 | 0.986 | 0.910 | 0.114 | 0.487 |

Hop 26 takes the ion from the site of atom 30 in cell [1 0 0] to that of atom 17. At the highest image its neighbours are Fe at 1.80, F at 2.61, F at 2.63, F at 2.74, O at 2.94, Fe at 2.96 Å. The tries that converged had saddles at 1.076, 1.071 and 1.073 eV.

| Path (Å) | x | y | z | Energy (eV) |
| --- | --- | --- | --- | --- |
| 0.00 | 1.071 | 0.025 | 0.385 | 0.490 |
| 0.42 | 1.039 | 0.038 | 0.383 | 0.489 |
| 0.85 | 0.995 | 0.055 | 0.380 | 0.540 |
| 1.28 | 0.932 | 0.073 | 0.377 | 0.725 |
| 1.72 | 0.866 | 0.075 | 0.376 | 0.995 |
| 2.16 | 0.796 | 0.077 | 0.375 | 1.071 |
| 2.69 | 0.706 | 0.084 | 0.376 | 0.870 |
| 3.21 | 0.621 | 0.083 | 0.378 | 0.464 |
| 3.73 | 0.579 | 0.075 | 0.381 | 0.397 |

Hop 27 takes the ion from the site of atom 24 in cell [0 −1 0] to that of atom 19. At the highest image its neighbours are Fe at 1.84, Pd at 2.53, F at 2.77, F at 2.79, O at 2.81, Pd at 3.08 Å. The tries that converged had saddles at 0.746, 0.750 and 0.750 eV.

| Path (Å) | x | y | z | Energy (eV) |
| --- | --- | --- | --- | --- |
| 0.00 | 0.505 | -0.380 | 0.181 | 0.423 |
| 0.51 | 0.492 | -0.360 | 0.179 | 0.428 |
| 1.03 | 0.460 | -0.297 | 0.174 | 0.556 |
| 1.56 | 0.444 | -0.229 | 0.160 | 0.746 |
| 2.03 | 0.430 | -0.170 | 0.148 | 0.624 |
| 2.52 | 0.416 | -0.113 | 0.136 | 0.286 |
| 3.00 | 0.421 | -0.059 | 0.127 | 0.072 |
| 3.47 | 0.432 | -0.024 | 0.123 | 0.010 |
| 3.92 | 0.435 | 0.003 | 0.121 | 0.003 |

Hop 28 takes the ion from the site of atom 31 in cell [1 0 0] to that of atom 11. At the highest image its neighbours are Fe at 1.83, Pd at 2.53, F at 2.78, O at 2.84, F at 2.86, Pd at 3.10 Å. The tries that converged had saddles at 0.741, 0.734 and 0.741 eV.

| Path (Å) | x | y | z | Energy (eV) |
| --- | --- | --- | --- | --- |
| 0.00 | 1.385 | 0.495 | 0.319 | 0.423 |
| 0.56 | 1.369 | 0.510 | 0.320 | 0.429 |
| 1.14 | 1.311 | 0.544 | 0.325 | 0.534 |
| 1.73 | 1.233 | 0.565 | 0.340 | 0.734 |
| 2.25 | 1.168 | 0.584 | 0.353 | 0.586 |
| 2.77 | 1.105 | 0.599 | 0.365 | 0.226 |
| 3.31 | 1.050 | 0.592 | 0.372 | 0.063 |
| 3.86 | 1.016 | 0.578 | 0.376 | 0.021 |
| 4.41 | 0.990 | 0.570 | 0.379 | 0.017 |

Hop 29 takes the ion from the site of atom 23 in cell [0 −1 0] to that of atom 17. At the highest image its neighbours are Fe at 1.81, F at 2.59, F at 2.63, F at 2.70, Fe at 2.79, F at 3.00 Å. The tries that converged had saddles at 1.192, 1.192 and 1.195 eV.

| Path (Å) | x | y | z | Energy (eV) |
| --- | --- | --- | --- | --- |
| 0.00 | 0.636 | -0.264 | 0.463 | 0.491 |
| 0.49 | 0.617 | -0.244 | 0.458 | 0.516 |
| 0.98 | 0.584 | -0.200 | 0.451 | 0.710 |
| 1.46 | 0.556 | -0.136 | 0.441 | 1.061 |
| 1.94 | 0.533 | -0.071 | 0.429 | 1.192 |
| 2.42 | 0.515 | -0.016 | 0.416 | 1.007 |
| 2.90 | 0.510 | 0.033 | 0.403 | 0.680 |
| 3.39 | 0.532 | 0.054 | 0.395 | 0.586 |
| 3.90 | 0.556 | 0.060 | 0.387 | 0.572 |

Hop 30 takes the ion from the site of atom 14 in cell [0 0 0] to that of atom 5. At the highest image its neighbours are Fe at 1.80, F at 2.61, F at 2.68, F at 2.68, Fe at 2.91, F at 3.01 Å. The tries that converged had saddles at 1.127, 1.124 and 1.122 eV.

| Path (Å) | x | y | z | Energy (eV) |
| --- | --- | --- | --- | --- |
| 0.00 | 0.728 | 0.635 | 0.963 | 0.496 |
| 0.49 | 0.726 | 0.608 | 0.959 | 0.526 |
| 0.97 | 0.721 | 0.557 | 0.955 | 0.707 |
| 1.45 | 0.711 | 0.488 | 0.953 | 1.022 |
| 1.91 | 0.698 | 0.415 | 0.953 | 1.122 |
| 2.40 | 0.692 | 0.337 | 0.953 | 0.975 |
| 2.87 | 0.682 | 0.268 | 0.955 | 0.690 |
| 3.33 | 0.655 | 0.231 | 0.957 | 0.583 |
| 3.79 | 0.632 | 0.204 | 0.958 | 0.561 |

Hop 31 takes the ion from the site of atom 16 in cell [1 0 0] to that of atom 14. At the highest image its neighbours are Fe at 1.81, F at 2.59, F at 2.63, F at 2.71, Fe at 2.79, F at 3.01 Å. The tries that converged had saddles at 1.188, 1.184 and 1.187 eV.

| Path (Å) | x | y | z | Energy (eV) |
| --- | --- | --- | --- | --- |
| 0.00 | 1.062 | 0.570 | 0.884 | 0.552 |
| 0.43 | 1.050 | 0.552 | 0.891 | 0.571 |
| 0.87 | 1.038 | 0.529 | 0.897 | 0.616 |
| 1.30 | 1.014 | 0.511 | 0.906 | 0.738 |
| 1.74 | 0.970 | 0.516 | 0.918 | 1.049 |
| 2.16 | 0.921 | 0.531 | 0.929 | 1.184 |
| 2.82 | 0.833 | 0.563 | 0.944 | 0.921 |
| 3.46 | 0.762 | 0.606 | 0.956 | 0.541 |
| 4.08 | 0.739 | 0.633 | 0.962 | 0.497 |

Hop 32 takes the ion from the site of atom 22 in cell [0 0 0] to that of atom 20. At the highest image its neighbours are Fe at 1.80, F at 2.62, F at 2.67, F at 2.75, F at 2.89, Fe at 3.02 Å. The tries that converged had saddles at 1.140, 1.141 and 1.144 eV.

| Path (Å) | x | y | z | Energy (eV) |
| --- | --- | --- | --- | --- |
| 0.00 | 0.258 | 0.804 | 0.539 | 0.574 |
| 0.43 | 0.264 | 0.781 | 0.540 | 0.581 |
| 0.87 | 0.266 | 0.731 | 0.543 | 0.728 |
| 1.32 | 0.275 | 0.656 | 0.545 | 1.033 |
| 1.77 | 0.284 | 0.576 | 0.546 | 1.140 |
| 2.27 | 0.293 | 0.488 | 0.546 | 1.016 |
| 2.79 | 0.306 | 0.403 | 0.545 | 0.676 |
| 3.31 | 0.334 | 0.331 | 0.541 | 0.512 |
| 3.85 | 0.356 | 0.280 | 0.536 | 0.479 |

Hop 33 takes the ion from the site of atom 25 in cell [0 0 0] to that of atom 20. At the highest image its neighbours are Fe at 1.80, F at 2.62, F at 2.70, F at 2.70, F at 2.97, Fe at 2.97 Å. The tries that converged had saddles at 1.091, 1.090 and 1.092 eV.

| Path (Å) | x | y | z | Energy (eV) |
| --- | --- | --- | --- | --- |
| 0.00 | 0.785 | 0.363 | 0.544 | 0.571 |
| 0.45 | 0.761 | 0.341 | 0.544 | 0.587 |
| 0.91 | 0.723 | 0.317 | 0.546 | 0.698 |
| 1.38 | 0.653 | 0.311 | 0.548 | 0.973 |
| 1.85 | 0.575 | 0.307 | 0.548 | 1.090 |
| 2.30 | 0.505 | 0.296 | 0.547 | 0.991 |
| 2.76 | 0.438 | 0.286 | 0.545 | 0.703 |
| 3.23 | 0.389 | 0.281 | 0.541 | 0.527 |
| 3.71 | 0.364 | 0.276 | 0.538 | 0.495 |

Hop 34 takes the ion from the site of atom 13 in cell [0 0 0] to that of atom 9. At the highest image its neighbours are Fe at 1.80, F at 2.62, F at 2.67, F at 2.74, F at 2.88, Fe at 3.00 Å. The tries that converged had saddles at 1.109, 1.110 and 1.111 eV.

| Path (Å) | x | y | z | Energy (eV) |
| --- | --- | --- | --- | --- |
| 0.00 | 0.798 | 0.264 | 0.040 | 0.558 |
| 0.41 | 0.775 | 0.273 | 0.041 | 0.577 |
| 0.82 | 0.727 | 0.278 | 0.044 | 0.720 |
| 1.25 | 0.655 | 0.288 | 0.046 | 1.005 |
| 1.69 | 0.578 | 0.297 | 0.047 | 1.109 |
| 2.19 | 0.490 | 0.306 | 0.047 | 1.004 |
| 2.70 | 0.405 | 0.316 | 0.046 | 0.676 |
| 3.23 | 0.334 | 0.341 | 0.042 | 0.505 |
| 3.77 | 0.284 | 0.358 | 0.037 | 0.470 |

Hop 35 takes the ion from the site of atom 14 in cell [0 −1 0] to that of atom 5. At the highest image its neighbours are Fe at 1.80, F at 2.62, F at 2.71, F at 2.75, F at 2.95, F at 2.97 Å. The tries that converged had saddles at 1.107, 1.108 and 1.105 eV.

| Path (Å) | x | y | z | Energy (eV) |
| --- | --- | --- | --- | --- |
| 0.00 | 0.737 | -0.347 | 0.966 | 0.497 |
| 0.48 | 0.711 | -0.298 | 0.969 | 0.533 |
| 0.96 | 0.686 | -0.232 | 0.970 | 0.684 |
| 1.44 | 0.672 | -0.148 | 0.971 | 0.988 |
| 1.92 | 0.664 | -0.064 | 0.971 | 1.105 |
| 2.36 | 0.653 | 0.015 | 0.969 | 1.026 |
| 2.81 | 0.644 | 0.089 | 0.967 | 0.783 |
| 3.25 | 0.638 | 0.145 | 0.964 | 0.593 |
| 3.69 | 0.633 | 0.176 | 0.961 | 0.556 |

Hop 36 takes the ion from the site of atom 23 in cell [−1 0 0] to that of atom 6. At the highest image its neighbours are Fe at 1.80, F at 2.64, F at 2.72, F at 2.78, F at 2.91, F at 2.97 Å. The tries that converged had saddles at 1.066, 1.066 and 1.075 eV.

| Path (Å) | x | y | z | Energy (eV) |
| --- | --- | --- | --- | --- |
| 0.00 | -0.334 | 0.732 | 0.467 | 0.494 |
| 0.51 | -0.287 | 0.706 | 0.469 | 0.528 |
| 1.01 | -0.224 | 0.681 | 0.470 | 0.675 |
| 1.48 | -0.143 | 0.670 | 0.470 | 0.956 |
| 1.95 | -0.059 | 0.661 | 0.469 | 1.066 |
| 2.40 | 0.020 | 0.650 | 0.468 | 0.996 |
| 2.83 | 0.093 | 0.641 | 0.466 | 0.767 |
| 3.26 | 0.151 | 0.630 | 0.463 | 0.596 |
| 3.69 | 0.179 | 0.626 | 0.461 | 0.561 |

Hop 37 takes the ion from the site of atom 32 in cell [0 −1 0] to that of atom 10. At the highest image its neighbours are Fe at 1.81, F at 2.62, Fe at 2.79, F at 2.86, O at 2.88, F at 3.00 Å. The tries that converged had saddles at 1.060, 1.065 and 1.061 eV.

| Path (Å) | x | y | z | Energy (eV) |
| --- | --- | --- | --- | --- |
| 0.00 | 0.546 | -0.025 | 0.884 | 0.417 |
| 0.51 | 0.515 | -0.015 | 0.888 | 0.449 |
| 1.01 | 0.463 | -0.014 | 0.892 | 0.624 |
| 1.50 | 0.382 | -0.007 | 0.892 | 0.940 |
| 1.99 | 0.295 | 0.003 | 0.893 | 1.060 |
| 2.48 | 0.211 | 0.007 | 0.894 | 0.869 |
| 2.98 | 0.127 | 0.030 | 0.893 | 0.541 |
| 3.48 | 0.067 | 0.062 | 0.889 | 0.441 |
| 3.99 | 0.019 | 0.089 | 0.886 | 0.420 |

Hop 38 takes the ion from the site of atom 29 in cell [1 0 0] to that of atom 8. At the highest image its neighbours are Fe at 1.80, F at 2.63, Fe at 2.79, F at 2.84, O at 2.88, F at 2.98 Å. The tries that converged had saddles at 1.068, 1.069 and 1.066 eV.

| Path (Å) | x | y | z | Energy (eV) |
| --- | --- | --- | --- | --- |
| 0.00 | 1.031 | 0.447 | 0.616 | 0.396 |
| 0.51 | 1.023 | 0.478 | 0.612 | 0.438 |
| 1.01 | 1.022 | 0.532 | 0.609 | 0.631 |
| 1.51 | 1.017 | 0.612 | 0.608 | 0.947 |
| 1.99 | 1.007 | 0.698 | 0.607 | 1.066 |
| 2.50 | 1.002 | 0.784 | 0.606 | 0.870 |
| 3.01 | 0.978 | 0.869 | 0.608 | 0.538 |
| 3.52 | 0.947 | 0.927 | 0.612 | 0.440 |
| 4.04 | 0.917 | 0.975 | 0.614 | 0.421 |

Hop 39 takes the ion from the site of atom 29 in cell [1 1 0] to that of atom 8. At the highest image its neighbours are Fe at 1.79, F at 2.59, F at 2.62, F at 2.63, Fe at 2.89, O at 3.03 Å. The tries that converged had saddles at 1.119, 1.121 and 1.126 eV.

| Path (Å) | x | y | z | Energy (eV) |
| --- | --- | --- | --- | --- |
| 0.00 | 1.036 | 1.433 | 0.617 | 0.397 |
| 0.55 | 1.014 | 1.399 | 0.621 | 0.423 |
| 1.10 | 0.976 | 1.356 | 0.625 | 0.555 |
| 1.66 | 0.945 | 1.286 | 0.626 | 0.932 |
| 2.22 | 0.936 | 1.202 | 0.626 | 1.119 |
| 2.72 | 0.923 | 1.129 | 0.625 | 1.016 |
| 3.23 | 0.914 | 1.059 | 0.623 | 0.660 |
| 3.76 | 0.910 | 1.013 | 0.618 | 0.455 |
| 4.29 | 0.905 | 0.993 | 0.615 | 0.422 |

Hop 40 takes the ion from the site of atom 19 in cell [1 1 0] to that of atom 15. At the highest image its neighbours are Fe at 1.79, F at 2.60, F at 2.62, F at 2.63, Fe at 2.87, O at 3.02 Å. The tries that converged had saddles at 1.128, 1.120 and 1.124 eV.

| Path (Å) | x | y | z | Energy (eV) |
| --- | --- | --- | --- | --- |
| 0.00 | 1.432 | 1.034 | 0.117 | 0.417 |
| 0.43 | 1.406 | 1.018 | 0.121 | 0.429 |
| 0.87 | 1.378 | 0.992 | 0.124 | 0.489 |
| 1.32 | 1.336 | 0.959 | 0.125 | 0.649 |
| 1.78 | 1.272 | 0.941 | 0.126 | 1.001 |
| 2.24 | 1.201 | 0.936 | 0.126 | 1.120 |
| 2.90 | 1.105 | 0.922 | 0.124 | 0.904 |
| 3.55 | 1.026 | 0.915 | 0.120 | 0.488 |
| 4.18 | 1.003 | 0.900 | 0.115 | 0.425 |

Hop 41 takes the ion from the site of atom 26 in cell [0 0 0] to that of atom 13. At the highest image its neighbours are Fe at 1.80, F at 2.66, F at 2.70, F at 2.83, F at 2.98, Fe at 3.10 Å. The tries that converged had saddles at 1.061, 1.067 and 1.062 eV.

| Path (Å) | x | y | z | Energy (eV) |
| --- | --- | --- | --- | --- |
| 0.00 | 0.375 | 0.805 | 0.041 | 0.468 |
| 0.52 | 0.393 | 0.779 | 0.045 | 0.505 |
| 1.03 | 0.437 | 0.730 | 0.048 | 0.677 |
| 1.55 | 0.510 | 0.650 | 0.050 | 0.970 |
| 2.07 | 0.586 | 0.563 | 0.051 | 1.061 |
| 2.64 | 0.670 | 0.471 | 0.051 | 0.948 |
| 3.22 | 0.740 | 0.386 | 0.048 | 0.643 |
| 3.81 | 0.774 | 0.323 | 0.044 | 0.522 |
| 4.40 | 0.803 | 0.270 | 0.038 | 0.498 |

Hop 42 takes the ion from the site of atom 25 in cell [0 0 0] to that of atom 22. At the highest image its neighbours are Fe at 1.80, F at 2.67, F at 2.70, F at 2.82, F at 2.98, Fe at 3.12 Å. The tries that converged had saddles at 1.071, 1.071 and 1.074 eV.

| Path (Å) | x | y | z | Energy (eV) |
| --- | --- | --- | --- | --- |
| 0.00 | 0.799 | 0.376 | 0.542 | 0.475 |
| 0.53 | 0.775 | 0.393 | 0.545 | 0.512 |
| 1.05 | 0.729 | 0.434 | 0.549 | 0.675 |
| 1.56 | 0.649 | 0.506 | 0.551 | 0.974 |
| 2.07 | 0.562 | 0.581 | 0.551 | 1.071 |
| 2.65 | 0.470 | 0.665 | 0.550 | 0.966 |
| 3.23 | 0.385 | 0.737 | 0.548 | 0.655 |
| 3.83 | 0.320 | 0.777 | 0.543 | 0.521 |
| 4.43 | 0.265 | 0.810 | 0.537 | 0.494 |

Hop 43 takes the ion from the site of atom 21 in cell [1 −1 0] to that of atom 5. At the highest image its neighbours are Fe at 1.79, F at 2.65, F at 2.66, F at 2.67, F at 2.85, Fe at 3.08 Å. The tries that converged had saddles at 1.247, 1.249 and 1.252 eV.

| Path (Å) | x | y | z | Energy (eV) |
| --- | --- | --- | --- | --- |
| 0.00 | 1.214 | -0.290 | 0.958 | 0.495 |
| 0.59 | 1.180 | -0.254 | 0.964 | 0.549 |
| 1.17 | 1.126 | -0.203 | 0.969 | 0.762 |
| 1.74 | 1.039 | -0.121 | 0.972 | 1.131 |
| 2.30 | 0.944 | -0.037 | 0.973 | 1.247 |
| 2.94 | 0.834 | 0.056 | 0.972 | 1.071 |
| 3.59 | 0.731 | 0.136 | 0.969 | 0.677 |
| 4.25 | 0.651 | 0.181 | 0.961 | 0.515 |
| 4.92 | 0.595 | 0.217 | 0.955 | 0.469 |

Hop 44 takes the ion from the site of atom 7 in cell [−1 1 0] to that of atom 6. At the highest image its neighbours are Fe at 1.79, F at 2.64, F at 2.65, F at 2.66, F at 2.87, Fe at 3.08 Å. The tries that converged had saddles at 1.270, 1.269 and 1.263 eV.

| Path (Å) | x | y | z | Energy (eV) |
| --- | --- | --- | --- | --- |
| 0.00 | -0.284 | 1.213 | 0.459 | 0.494 |
| 0.76 | -0.237 | 1.168 | 0.466 | 0.589 |
| 1.52 | -0.147 | 1.071 | 0.471 | 1.029 |
| 2.28 | -0.032 | 0.946 | 0.472 | 1.263 |
| 2.81 | 0.044 | 0.855 | 0.471 | 1.150 |
| 3.34 | 0.114 | 0.768 | 0.469 | 0.812 |
| 3.87 | 0.162 | 0.693 | 0.465 | 0.597 |
| 4.41 | 0.194 | 0.633 | 0.459 | 0.502 |
| 4.95 | 0.219 | 0.593 | 0.454 | 0.476 |

Hop 45 takes the ion from the site of atom 29 in cell [1 0 0] to that of atom 12. At the highest image its neighbours are Fe at 1.83, F at 2.61, F at 2.69, F at 2.75, F at 2.78, Fe at 2.89 Å. The tries that converged had saddles at 1.417, 1.409 and 1.406 eV.

| Path (Å) | x | y | z | Energy (eV) |
| --- | --- | --- | --- | --- |
| 0.00 | 1.062 | 0.407 | 0.615 | 0.492 |
| 0.85 | 1.011 | 0.449 | 0.607 | 0.487 |
| 1.70 | 0.934 | 0.490 | 0.600 | 0.495 |
| 2.53 | 0.827 | 0.552 | 0.595 | 0.806 |
| 3.35 | 0.690 | 0.677 | 0.593 | 1.406 |
| 3.95 | 0.591 | 0.767 | 0.594 | 1.059 |
| 4.55 | 0.510 | 0.846 | 0.599 | 0.567 |
| 5.17 | 0.470 | 0.878 | 0.604 | 0.445 |
| 5.81 | 0.437 | 0.898 | 0.609 | 0.420 |

Hop 46 takes the ion from the site of atom 27 in cell [0 −1 0] to that of atom 19. At the highest image its neighbours are Fe at 1.83, F at 2.62, F at 2.69, F at 2.75, F at 2.79, Fe at 2.91 Å. The tries that converged had saddles at 1.399, 1.395 and 1.392 eV.

| Path (Å) | x | y | z | Energy (eV) |
| --- | --- | --- | --- | --- |
| 0.00 | 0.905 | -0.571 | 0.111 | 0.423 |
| 0.64 | 0.884 | -0.534 | 0.105 | 0.438 |
| 1.26 | 0.852 | -0.492 | 0.100 | 0.557 |
| 1.88 | 0.771 | -0.409 | 0.094 | 1.051 |
| 2.48 | 0.680 | -0.310 | 0.093 | 1.392 |
| 3.29 | 0.553 | -0.176 | 0.095 | 0.806 |
| 4.11 | 0.491 | -0.073 | 0.099 | 0.482 |
| 4.95 | 0.455 | 0.002 | 0.106 | 0.480 |
| 5.78 | 0.417 | 0.057 | 0.114 | 0.494 |

Hop 47 takes the ion from the site of atom 24 in cell [1 0 0] to that of atom 15. At the highest image its neighbours are Fe at 1.89, F at 2.45, Fe at 2.53, F at 2.60, F at 2.75, O at 3.07 Å. The tries that converged had saddles at 1.594, 1.049 and 1.578 eV.

| Path (Å) | x | y | z | Energy (eV) |
| --- | --- | --- | --- | --- |
| 0.00 | 1.514 | 0.600 | 0.180 | 0.417 |
| 0.75 | 1.488 | 0.637 | 0.177 | 0.439 |
| 1.49 | 1.436 | 0.716 | 0.167 | 0.711 |
| 2.23 | 1.385 | 0.793 | 0.150 | 1.023 |
| 2.97 | 1.338 | 0.858 | 0.134 | 0.924 |
| 3.73 | 1.249 | 0.872 | 0.129 | 1.049 |
| 4.56 | 1.126 | 0.884 | 0.126 | 0.656 |
| 5.40 | 1.029 | 0.898 | 0.120 | 0.049 |
| 6.25 | 0.991 | 0.898 | 0.114 | 0.002 |

Hop 48 takes the ion from the site of atom 18 in cell [0 1 0] to that of atom 8. At the highest image its neighbours are Fe at 1.89, F at 2.46, Fe at 2.56, F at 2.60, F at 2.73, O at 3.05 Å. The tries that converged had saddles at 1.521, 1.523 and 1.046 eV.

| Path (Å) | x | y | z | Energy (eV) |
| --- | --- | --- | --- | --- |
| 0.00 | 0.600 | 1.513 | 0.680 | 0.396 |
| 0.72 | 0.639 | 1.487 | 0.676 | 0.429 |
| 1.45 | 0.719 | 1.434 | 0.666 | 0.709 |
| 2.20 | 0.798 | 1.381 | 0.650 | 1.007 |
| 2.97 | 0.860 | 1.334 | 0.633 | 0.909 |
| 3.76 | 0.871 | 1.244 | 0.629 | 1.046 |
| 4.54 | 0.883 | 1.127 | 0.626 | 0.619 |
| 5.35 | 0.899 | 1.034 | 0.620 | 0.049 |
| 6.16 | 0.899 | 0.997 | 0.615 | 0.009 |

Hop 49 takes the ion from the site of atom 31 in cell [0 0 0] to that of atom 24. At the highest image its neighbours are Pd at 1.99, Pd at 2.35, Pd at 2.45, Fe at 2.51, O at 2.71, F at 2.77 Å. The tries that converged had saddles at 2.135, 2.137 and 1.970 eV.

| Path (Å) | x | y | z | Energy (eV) |
| --- | --- | --- | --- | --- |
| 0.00 | 0.384 | 0.492 | 0.327 | 0.002 |
| 1.01 | 0.483 | 0.373 | 0.328 | 0.133 |
| 2.02 | 0.537 | 0.283 | 0.324 | 0.785 |
| 3.04 | 0.523 | 0.309 | 0.315 | 1.512 |
| 4.08 | 0.554 | 0.328 | 0.292 | 1.970 |
| 5.39 | 0.516 | 0.430 | 0.256 | 1.807 |
| 6.69 | 0.516 | 0.478 | 0.222 | 1.836 |
| 7.99 | 0.555 | 0.573 | 0.190 | 0.376 |
| 9.29 | 0.510 | 0.619 | 0.173 | 0.007 |

A hop's forward barrier is its saddle less its start, and its backward one the saddle less its end. The last column is the furthest that any other atom ends from where it began, which is large when the hop rearranges its surroundings.

| Hop | Length (Å) | Start (eV) | Saddle (eV) | End (eV) | Forward (eV) | Back (eV) | Steps | Others move (Å) |
| --- | --- | --- | --- | --- | --- | --- | --- | --- |
| 1 | 2.60 | 0.492 | 0.997 | 0.420 | 0.505 | 0.577 | 61 | 0.43 |
| 2 | 2.60 | 0.424 | 1.007 | 0.492 | 0.583 | 0.514 | 72 | 0.43 |
| 3 | 2.62 | 0.493 | 0.633 | 0.014 | 0.140 | 0.619 | 75 | 0.33 |
| 4 | 2.62 | 0.487 | 0.627 | 0.000 | 0.140 | 0.627 | 69 | 0.36 |
| 5 | 2.67 | 0.497 | 0.915 | 0.476 | 0.418 | 0.439 | 75 | 0.34 |
| 6 | 2.67 | 0.468 | 0.922 | 0.497 | 0.454 | 0.425 | 79 | 0.39 |
| 7 | 2.68 | 0.396 | 0.942 | 0.492 | 0.545 | 0.450 | 74 | 0.56 |
| 8 | 2.68 | 0.415 | 0.962 | 0.493 | 0.547 | 0.469 | 75 | 0.58 |
| 9 | 2.69 | 0.495 | 0.920 | 0.416 | 0.424 | 0.504 | 76 | 0.49 |
| 10 | 2.69 | 0.496 | 0.927 | 0.397 | 0.432 | 0.530 | 74 | 0.48 |
| 11 | 2.69 | 0.496 | 0.859 | 0.420 | 0.363 | 0.440 | 68 | 0.33 |
| 12 | 2.69 | 0.496 | 0.849 | 0.423 | 0.354 | 0.426 | 84 | 0.34 |
| 13 | 2.71 | 0.474 | 0.907 | 0.395 | 0.433 | 0.512 | 75 | 0.46 |
| 14 | 2.71 | 0.469 | 0.904 | 0.416 | 0.435 | 0.488 | 72 | 0.49 |
| 15 | 2.71 | 0.556 | 0.998 | 0.469 | 0.442 | 0.529 | 67 | 0.42 |
| 16 | 2.71 | 0.475 | 1.020 | 0.560 | 0.545 | 0.460 | 70 | 0.44 |
| 17 | 2.72 | 0.475 | 0.946 | 0.492 | 0.471 | 0.454 | 96 | 0.32 |
| 18 | 2.72 | 0.470 | 0.949 | 0.494 | 0.479 | 0.455 | 85 | 0.34 |
| 19 | 2.72 | 0.560 | 1.107 | 0.470 | 0.546 | 0.637 | 102 | 0.34 |
| 20 | 2.72 | 0.495 | 1.096 | 0.560 | 0.601 | 0.536 | 81 | 0.35 |
| 21 | 2.72 | 0.556 | 1.101 | 0.497 | 0.544 | 0.604 | 73 | 0.41 |
| 22 | 2.72 | 0.476 | 1.096 | 0.572 | 0.620 | 0.524 | 93 | 0.34 |
| 23 | 2.72 | 0.562 | 1.160 | 0.423 | 0.598 | 0.737 | 107 | 0.36 |
| 24 | 2.72 | 0.571 | 1.153 | 0.423 | 0.581 | 0.730 | 95 | 0.37 |
| 25 | 2.73 | 0.417 | 1.109 | 0.487 | 0.692 | 0.622 | 85 | 0.45 |
| 26 | 2.73 | 0.490 | 1.071 | 0.397 | 0.581 | 0.675 | 71 | 0.46 |
| 27 | 2.73 | 0.423 | 0.746 | 0.003 | 0.323 | 0.744 | 74 | 0.38 |
| 28 | 2.73 | 0.423 | 0.734 | 0.017 | 0.311 | 0.717 | 93 | 0.39 |
| 29 | 2.74 | 0.491 | 1.192 | 0.572 | 0.700 | 0.619 | 79 | 0.32 |
| 30 | 2.74 | 0.496 | 1.122 | 0.561 | 0.625 | 0.561 | 58 | 0.43 |
| 31 | 2.74 | 0.552 | 1.184 | 0.497 | 0.632 | 0.687 | 92 | 0.32 |
| 32 | 2.74 | 0.574 | 1.140 | 0.479 | 0.566 | 0.661 | 73 | 0.36 |
| 33 | 2.74 | 0.571 | 1.090 | 0.495 | 0.519 | 0.595 | 77 | 0.36 |
| 34 | 2.74 | 0.558 | 1.109 | 0.470 | 0.551 | 0.639 | 57 | 0.36 |
| 35 | 2.75 | 0.497 | 1.105 | 0.556 | 0.608 | 0.549 | 49 | 0.41 |
| 36 | 2.75 | 0.494 | 1.066 | 0.561 | 0.571 | 0.505 | 75 | 0.40 |
| 37 | 2.76 | 0.417 | 1.060 | 0.420 | 0.643 | 0.640 | 62 | 0.60 |
| 38 | 2.76 | 0.396 | 1.066 | 0.421 | 0.670 | 0.645 | 62 | 0.58 |
| 39 | 2.77 | 0.397 | 1.119 | 0.422 | 0.722 | 0.697 | 88 | 0.43 |
| 40 | 2.78 | 0.417 | 1.120 | 0.425 | 0.704 | 0.695 | 81 | 0.45 |
| 41 | 2.81 | 0.468 | 1.061 | 0.498 | 0.593 | 0.563 | 68 | 0.51 |
| 42 | 2.82 | 0.475 | 1.071 | 0.494 | 0.595 | 0.577 | 62 | 0.51 |
| 43 | 2.93 | 0.495 | 1.247 | 0.469 | 0.752 | 0.778 | 71 | 0.70 |
| 44 | 2.93 | 0.494 | 1.263 | 0.476 | 0.769 | 0.788 | 76 | 0.64 |
| 45 | 3.14 | 0.492 | 1.406 | 0.420 | 0.915 | 0.987 | 93 | 0.53 |
| 46 | 3.14 | 0.423 | 1.392 | 0.494 | 0.969 | 0.898 | 85 | 0.53 |
| 47 | 3.19 | 0.417 | 1.049 | 0.002 | 0.632 | 1.047 | 135 | 0.43 |
| 48 | 3.22 | 0.396 | 1.046 | 0.009 | 0.650 | 1.037 | 106 | 0.45 |
| 49 | 3.98 | 0.002 | 1.970 | 0.007 | 1.967 | 1.962 | 118 | 0.37 |

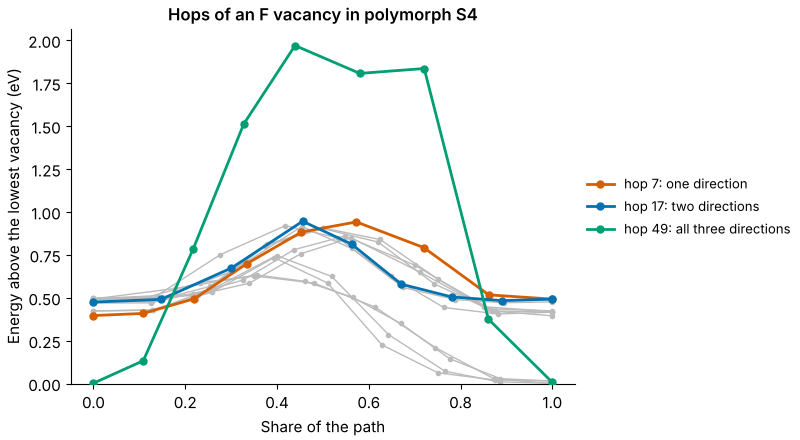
The energy along the ten lowest hops of an F vacancy in polymorph S4, and 3 more that open a way across, with a point for each image of the band. The coloured ones are those that first open a way across the crystal.

The ends also give a vacancy's energy on each kind of site. Where the lowest and highest differ, the vacancy can relax in more than one way.

| Atoms | Lowest end (eV) | Highest end (eV) |
| --- | --- | --- |
| 24 and 28 | 0.000 | 0.003 |
| 18 and 31 | 0.007 | 0.017 |
| 8 and 30 | 0.395 | 0.397 |
| 10 and 15 | 0.415 | 0.417 |
| 19 and 32 | 0.420 | 0.425 |
| 11 and 29 | 0.420 | 0.424 |
| 13 and 21 | 0.468 | 0.470 |
| 7 and 22 | 0.474 | 0.479 |
| 16 and 27 | 0.487 | 0.497 |
| 12 and 17 | 0.490 | 0.493 |
| 6 and 25 | 0.494 | 0.497 |
| 5 and 26 | 0.495 | 0.498 |
| 9 and 14 | 0.552 | 0.562 |
| 20 and 23 | 0.560 | 0.574 |

An easy hop may only rattle a vacancy between two sites. So the hops and their copies under the symmetry were added in order of their saddles, until they joined a site to its own image in another cell. That saddle, measured from the lowest vacancy, is the barrier to crossing the crystal.

| Crosses | Barrier (eV) | Set by hop |
| --- | --- | --- |
| along [0 1 0] | 0.942 | 7 |
| within the (0 0 1) planes | 0.946 | 17 |
| in all three directions | 1.970 | 49 |

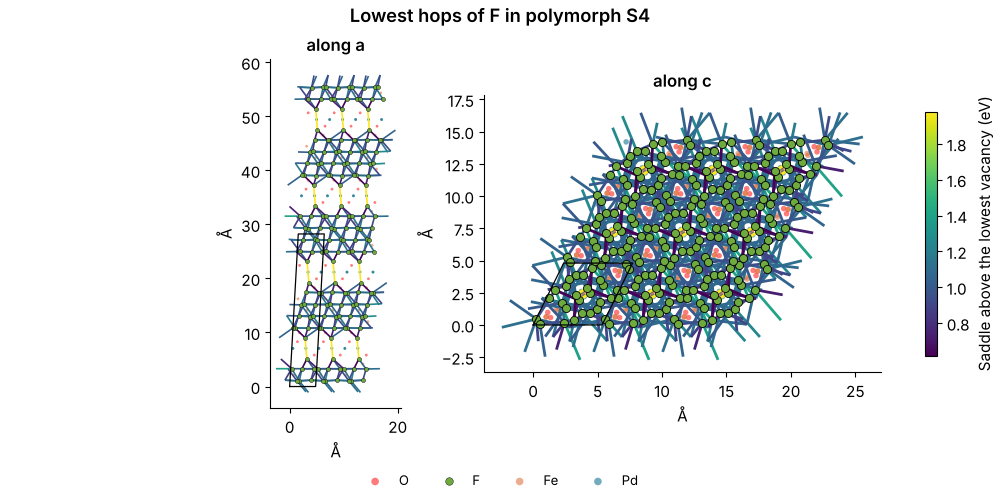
The F sites of polymorph S4 (outlined) and the hops between them whose saddles lie at most 1.97 eV above the lowest vacancy, drawn as straight lines and coloured by that height. They cross the crystal in all three directions. The black outline is the smallest cell (a, b, c = 5.37, 5.37, 28.39 Å; α, β, γ = 85°, 85°, 63°), whose axes needn't be the conventional cell's. Hops that overlap in projection may lie at different depths.

A vacancy's strain and charge reach its images, so the limiting hops were found again in 4×4×1 cells (800 sites, 19.2 Å wide). The largest of the changes in a hop's forward barrier, its backward barrier and its saddle's height above the band's lowest point is taken as the error, or 0.01 eV if it's less.

| Hop | The band's energies in the larger box (eV) | Forward and back there (eV) | In the first box (eV) |
| --- | --- | --- | --- |
| 7 | 0.000, 0.007, 0.083, 0.286, 0.477, 0.540, 0.379, 0.111, 0.085 | 0.540, 0.455 | 0.545, 0.450 |
| 17 | 0.000, 0.013, 0.091, 0.347, 0.489, 0.310, 0.070, 0.016, 0.010 | 0.489, 0.479 | 0.471, 0.454 |
| 49 | 0.000, 0.272, 1.765, 1.901, 2.132, 1.682, 0.953, 0.163, 0.009 | 2.132, 2.123 | 1.967, 1.962 |

An F vacancy crosses the crystal along [0 1 0] over 0.94 ± 0.01 eV, within the (0 0 1) planes over 0.95 ± 0.03 eV and in all three directions over 1.97 ± 0.17 eV. The error is the change in the limiting hop's own barrier in a larger box,
  though a way in more directions may need an earlier row's hop too, and share its error. It leaves out any change in that hop's height above the lowest vacancy, and the potential's own error.

With no vacancies put in, no diffusion of F through the framework was resolved in 40 ps at up to 1250 K.

### Diffusion of F with vacancies

A perfect crystal this small has no vacancies, so 5 of its 252 F ions were taken out, the first at random and the rest far from it, and the cell was given a charge of +5. That stands for a doped sample whose dopants don't trap the vacancies. Each run had the lattice of the perfect crystal at its temperature, settled for 10 ps and was followed for 120 ps. D is a sixth of the slope of the mean squared displacement, between a tenth and four tenths of the run, with an error from resampling the ions. A hop is a move of over 1.8 Å in 2 ps. A run counts if under a tenth of the other atoms ended over 2 Å from where they began, and either D is over three times its error with ten ions beyond 2 Å, or over twice its error with five beyond 6 Å.

| Time (ps) | 900 K (Å²) | 990 K (Å²) | 1080 K (Å²) | 1160 K (Å²) | 1250 K (Å²) |
| --- | --- | --- | --- | --- | --- |
| 0.1 | 0.337 | 0.361 | 0.395 | 0.435 | 0.468 |
| 0.2 | 0.431 | 0.462 | 0.503 | 0.560 | 0.613 |
| 0.3 | 0.433 | 0.464 | 0.498 | 0.560 | 0.619 |
| 0.6 | 0.399 | 0.430 | 0.455 | 0.505 | 0.564 |
| 1.1 | 0.385 | 0.412 | 0.446 | 0.502 | 0.568 |
| 2.0 | 0.400 | 0.428 | 0.453 | 0.511 | 0.580 |
| 3.6 | 0.402 | 0.426 | 0.456 | 0.519 | 0.598 |
| 6.6 | 0.411 | 0.425 | 0.459 | 0.530 | 0.627 |
| 12.0 | 0.435 | 0.431 | 0.463 | 0.555 | 0.666 |
| 18.0 | 0.449 | 0.425 | 0.486 | 0.586 | 0.712 |
| 24.0 | 0.488 | 0.435 | 0.492 | 0.615 | 0.747 |
| 30.0 | 0.514 | 0.435 | 0.503 | 0.649 | 0.761 |
| 36.0 | 0.534 | 0.440 | 0.488 | 0.676 | 0.792 |
| 42.0 | 0.543 | 0.454 | 0.523 | 0.706 | 0.839 |
| 48.0 | 0.566 | 0.441 | 0.521 | 0.742 | 0.815 |

The Nernst–Einstein conductivity is σ = n q² D / kT, which takes the ions to move independently. The second conductivity uses the displacement of all the ions together over 5 ps, which includes their correlations but is noisier, and counts hops that are later undone. Where under two ions went beyond 6 Å, the motion may be only local, and both are upper limits.

| T (K) | Hops | Ions beyond 2 Å | Beyond 6 Å | Other atoms moved (%) | D (cm²/s) | Principal values of D (cm²/s) | σ, independent (S/cm) | σ, together (S/cm) |
| --- | --- | --- | --- | --- | --- | --- | --- | --- |
| 900 | 14 | 14 | 0 | 0 | at most 6.24e-8 ± 1.74e-8 | 1.15e-7, 4.79e-8, 2.44e-8 | 4.74e-3 | 1.68e-2 ± 2.95e-3 |
| 990 | 6 | 8 | 0 | 0 | not resolved |  |  |  |
| 1080 | 14 | 7 | 0 | 0 | not resolved |  |  |  |
| 1160 | 21 | 16 | 0 | 1 | at most 8.56e-8 ± 2.55e-8 | 1.13e-7, 9.55e-8, 4.88e-8 | 5.03e-3 | 2.68e-2 ± 4.18e-3 |
| 1250 | 31 | 23 | 0 | 5 | at most 7.37e-8 ± 2.14e-8 | 1.43e-7, 4.31e-8, 3.53e-8 | 4.03e-3 | 3.13e-2 ± 5.33e-3 |

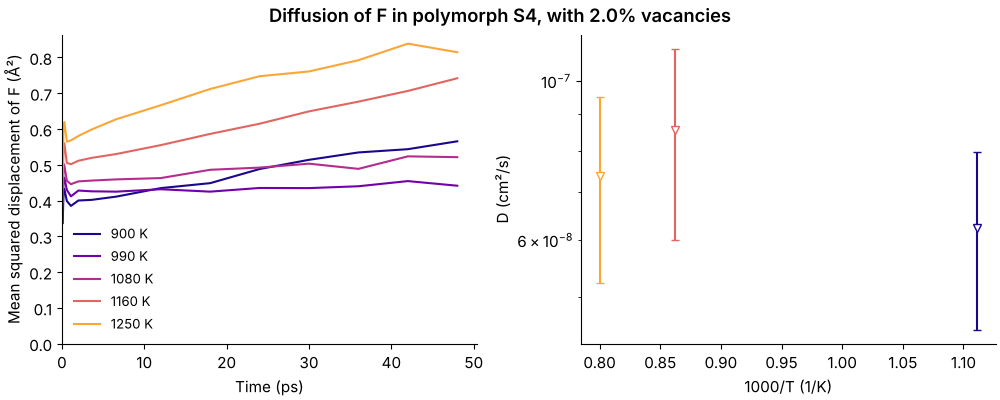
The mean squared displacement of F in polymorph S4 with 2.0% of its sites empty, and its diffusion coefficient against inverse temperature in the runs with a resolved D and an intact framework. Open triangles are upper limits, from runs in which under two ions went 6 Å, and no line is fitted to them.

At 1250 K the slope is 0.004423 Å²/ps, so D = 0.004423/6 Å²/ps = 7.37 × 10⁻⁸ cm²/s. There n = 247/6727 Å³ = 3.67 × 10²² cm⁻³, q = e and kT = 0.1077 eV. So σ = 3.67 × 10²² × 1.602 × 10⁻¹⁹ × 7.37 × 10⁻⁸ / 0.1077 = 4.03 × 10⁻³ S/cm.

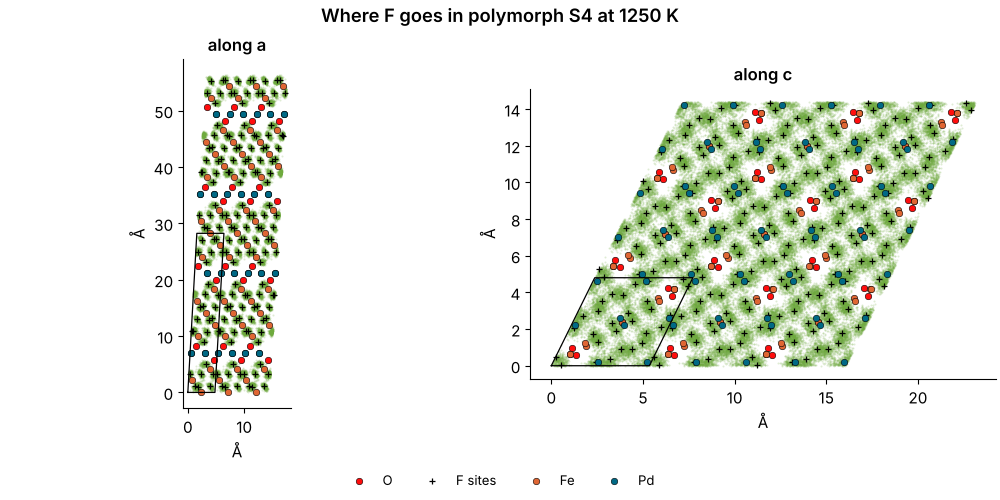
The positions that F took in polymorph S4 at 1250 K (small dots), from 40 frames folded into one cell and repeated. Crosses are its sites at rest, and circles the other atoms.

With 5 vacancies on 252 F sites (2.0%), F has a D of at most 7.4 × 10⁻⁸ cm²/s at 1250 K, which by Nernst and Einstein is a conductivity of at most 4.0 × 10⁻³ S/cm. Under three of the runs that count showed ions travelling beyond 6 Å, which is too few for an activation energy. In no run that counts did two ions go beyond 6 Å, so transport over long distances wasn't shown, and the conductivity may be only an upper limit. The number of vacancies was chosen and not calculated, and an undoped crystal would usually have far fewer and conduct less.

In the bands of F the potential warned, for 9% of the configurations, that its answers are less reliable.

In the runs with vacancies the potential warned, for 23% of the configurations, that its answers are less reliable.

The bands of polymorph S4 start from the undistorted cell, and after molecular dynamics at 300 K the crystal relaxes to a form 1.9 meV per atom below its undistorted cell, in which the barriers may differ.

Further known sources of error: forms, sites, paths or phases that the search missed.

